# Simulated properties of Cs5K5Rb6Tl5Au6Cl18F9, polymorph S9

The nominal charges in Cs5K5Rb6Tl5Au6Cl18F9 are Cs +1, K +1, Rb +1, Tl +1, Au +1, Cl -1 and F -1. A structure search gave the polymorphs and their orderings their names. “The learned potential” is the interatomic potential of that search. Our DFT code, like VASP, is a plane-wave DFT code. These logs supplement a report on the compound, whose other calculations supply the inputs that aren't derived here.

S9, an ordered state, as relaxed in r²SCAN+rVV10 with no U, in fractional coordinates:
P1; a 11.853, b 12.537, c 12.627, α 62.7, β 69.3, γ 88.0
Cs 0.214 0.258 0.449
Cs 0.504 0.949 0.626
Cs 0.236 0.699 0.135
Cs 0.802 0.856 0.746
Cs 0.329 0.155 0.811
K 0.841 0.440 0.701
K 0.645 0.101 0.878
K 0.562 0.720 0.169
K 0.599 0.363 0.356
K 0.590 0.430 0.604
Rb 0.854 0.145 0.148
Rb 0.999 0.765 0.423
Rb 0.952 0.489 0.032
Rb 0.365 0.952 0.244
Rb 0.677 0.753 0.399
Rb 0.328 0.517 0.503
Tl 0.312 0.556 0.835
Tl 0.451 0.313 0.973
Tl 0.888 0.537 0.329
Tl 0.896 0.193 0.414
Tl 0.952 0.914 0.028
Au 0.151 0.921 0.661
Au 0.520 0.572 0.955
Au 0.147 0.215 0.154
Au 0.010 0.221 0.798
Au 0.586 0.253 0.158
Au 0.182 0.699 0.638
Cl 0.198 0.868 0.838
Cl 0.797 0.954 0.443
Cl 0.603 0.650 0.734
Cl 0.743 0.391 0.980
Cl 0.159 0.396 0.158
Cl 0.120 0.035 0.153
Cl 0.070 0.494 0.456
Cl 0.446 0.496 0.175
Cl 0.931 0.120 0.722
Cl 0.512 0.871 0.917
Cl 0.106 0.980 0.481
Cl 0.836 0.716 0.034
Cl 0.086 0.329 0.867
Cl 0.446 0.114 0.351
Cl 0.390 0.760 0.535
Cl 0.681 0.962 0.133
Cl 0.976 0.632 0.729
Cl 0.658 0.190 0.598
F 0.387 0.298 0.538
F 0.968 0.749 0.228
F 0.382 0.419 0.758
F 0.431 0.118 0.998
F 0.796 0.578 0.505
F 0.339 0.726 0.288
F 0.631 0.323 0.807
F 0.811 0.296 0.255
F 0.589 0.564 0.380
Cs has 7 Cl/F at 2.77–3.80 Å; Rb has 6 or 7 Cl/F at 2.63–3.59 Å (uncounted ones from 3.37); K has 5 or 6 Cl/F at 2.50–3.24 Å; Tl has 2 to 4 Cl/F at 2.33–3.39 Å (uncounted ones from 2.83); Au has 2 Cl at 2.27–2.31 Å.
By those neighbours, the Cs polyhedra share corners, edges and faces with one another and form sheets; the Rb polyhedra share corners, edges and faces with one another and form sheets; the K polyhedra share corners and edges with one another and form chains; the Tl polyhedra share corners with one another and form isolated groups; no two Au share an anion. All the bonds between cations and anions together form a three-dimensional network.

A calculation below may use another cell or other axes, or relax the structure again.

## Charges and bonding of Cs5K5Rb6Tl5Au6Cl18F9 in polymorph S9

It is one ordered structure, in space group P1.

Bader's analysis divides space at the surfaces across which the electron density has no gradient, so that each nucleus has a basin. The basins were found in the density of all electrons, rebuilt from the projector-augmented waves, with the weights of Yu and Trinkle in critic2. The smooth valence density was then added up in them, since a grid can't resolve the cusps at the nuclei.

The cell has 54 atoms, and these vectors in Å, which fix the axes x, y and z and all fractional coordinates: a₁ = (11.8525, -0.0160, 0.0308); a₂ = (0.4539, 12.5291, -0.0318); a₃ = (4.4501, 5.6550, 10.3753). The density is that of r²SCAN+rVV10 in VASP at 600 eV, on a 2×2×2 mesh of k-points, and is tabulated on a grid of 180×180×192 points.

```
       N       E                     dE             d eps       ncg     rms          rms(c)
DAV:   1    -0.105514558898E+04   -0.10551E+04   -0.13025E+01  7952   0.165E+01    0.719E+00
DAV:   2    -0.105504115500E+04    0.10443E+00   -0.17263E+00  8240   0.945E+00    0.946E+00
DAV:   3    -0.105504043332E+04    0.72168E-03   -0.28933E-01  9640   0.211E+00    0.786E+00
DAV:   4    -0.105502973999E+04    0.10693E-01   -0.40833E-02  9936   0.946E-01    0.609E+00
DAV:   5    -0.105500077134E+04    0.28969E-01   -0.60941E-02  9080   0.167E+00    0.159E+00
DAV:   6    -0.105500092111E+04   -0.14977E-03   -0.71400E-02  9440   0.117E+00    0.180E+00
DAV:   7    -0.105500365470E+04   -0.27336E-02   -0.10858E-02  9312   0.445E-01    0.265E+00
DAV:   8    -0.105499976409E+04    0.38906E-02   -0.80659E-03  8568   0.468E-01    0.173E+00
DAV:   9    -0.105499911493E+04    0.64916E-03   -0.49497E-03  9312   0.282E-01    0.854E-01
DAV:  10    -0.105499912236E+04   -0.74258E-05   -0.71939E-04  9640   0.124E-01    0.895E-01
DAV:  11    -0.105499899968E+04    0.12268E-03   -0.21241E-04  7888   0.727E-02    0.670E-01
DAV:  12    -0.105499878548E+04    0.21420E-03   -0.57612E-04  8424   0.140E-01    0.316E-01
DAV:  13    -0.105499877260E+04    0.12877E-04   -0.23007E-04  7288   0.607E-02    0.203E-01
DAV:  14    -0.105499876536E+04    0.72368E-05   -0.27958E-05  3912   0.516E-02
   1 F= -.10549988E+04 E0= -.10549988E+04  d E =-.352882-111
```

This is critic2's table, with the atoms in order of atomic number. Volumes are in bohr³, each of 0.14818 Å³. The last column has the valence electrons in each basin, and the columns cp, ncp and mult, which label the sites, aren't used. Nor are Pop and Lap, the sums of the whole density and its Laplacian, which the cusps spoil.

```
* Integrated atomic properties
# Integrable properties 1 to 4
# Id   cp   ncp   Name  Z   mult     Volume            Pop             Lap          electrons
  1    1    1      F    9   --   1.34778084E+02  9.87485390E+00  3.64649251E+00  7.87921207E+00
  2    2    2      F    9   --   1.15217604E+02  9.86329298E+00  1.00265394E+01  7.81626813E+00
  3    3    3      F    9   --   1.14453825E+02  9.77256706E+00  8.41194626E-01  7.81048517E+00
  4    4    4      F    9   --   1.13337635E+02  9.79059591E+00  1.80767667E+01  7.81994881E+00
  5    5    5      F    9   --   1.08472467E+02  9.88496775E+00  1.66900764E-01  7.82778434E+00
  6    6    6      F    9   --   1.30933389E+02  9.87792258E+00  1.90249470E+00  7.87587785E+00
  7    7    7      F    9   --   1.13987825E+02  9.81698622E+00 -8.49546436E-02  7.82118513E+00
  8    8    8      F    9   --   1.19593485E+02  9.86096142E+00  7.34796895E-01  7.83519521E+00
  9    9    9      F    9   --   1.25007186E+02  9.85217585E+00 -1.16696553E+00  7.87287317E+00
  10   10   10     Cl   17  --   2.30293078E+02  1.77051807E+01 -8.01707959E-01  7.56918405E+00
  11   11   11     Cl   17  --   2.39728136E+02  1.74541113E+01  2.43105607E+00  7.80619219E+00
  12   12   12     Cl   17  --   2.17884195E+02  1.74789269E+01  2.12468033E+00  7.55935434E+00
  13   13   13     Cl   17  --   2.05232361E+02  1.73721100E+01  1.43810542E-01  7.54494647E+00
  14   14   14     Cl   17  --   2.06433943E+02  1.73201399E+01 -2.97805570E+00  7.56797890E+00
  15   15   15     Cl   17  --   2.17605095E+02  1.71812206E+01 -2.08283919E+00  7.55615254E+00
  16   16   16     Cl   17  --   2.38137211E+02  1.75537823E+01  1.69909253E+00  7.79753577E+00
  17   17   17     Cl   17  --   2.09633169E+02  1.73825433E+01  1.77512027E+00  7.56926088E+00
  18   18   18     Cl   17  --   2.16276510E+02  1.72075571E+01 -9.31345211E-01  7.55584266E+00
  19   19   19     Cl   17  --   2.47000988E+02  1.85393549E+01 -1.46912594E+00  7.83239775E+00
  20   20   20     Cl   17  --   2.00488336E+02  1.73210517E+01 -3.43076148E+00  7.55034160E+00
  21   21   21     Cl   17  --   2.56565847E+02  1.74952906E+01  1.01474864E+00  7.77175562E+00
  22   22   22     Cl   17  --   2.07053172E+02  1.72670316E+01  2.70375338E+00  7.53911486E+00
  23   23   23     Cl   17  --   2.21737182E+02  1.72859843E+01 -1.79831199E-01  7.55809800E+00
  24   24   24     Cl   17  --   2.06171630E+02  1.74880422E+01 -3.77714698E+00  7.55779692E+00
  25   25   25     Cl   17  --   2.48497760E+02  1.75546710E+01 -3.71647507E-01  7.81201468E+00
  26   26   26     Cl   17  --   2.08601264E+02  1.74779109E+01  7.55582108E-03  7.55193529E+00
  27   27   27     Cl   17  --   2.38792084E+02  1.75711175E+01 -4.36872783E-01  7.79024477E+00
  28   28   28     K    19  --   1.39978972E+02  1.79886819E+01  8.44964511E-01  8.13797791E+00
  29   29   29     K    19  --   1.38853257E+02  1.81578012E+01 -6.56848395E-01  8.14546505E+00
  30   30   30     K    19  --   1.37772360E+02  1.77375405E+01  1.06185974E+00  8.14745529E+00
  31   31   31     K    19  --   1.44064227E+02  1.78219686E+01 -1.32294614E+00  8.13342674E+00
  32   32   32     K    19  --   1.32067261E+02  1.79080280E+01 -1.48812654E-01  8.13620691E+00
  33   33   33     Rb   37  --   1.76249159E+02  3.50586264E+01  2.25300774E+00  8.15416244E+00
  34   34   34     Rb   37  --   1.88064267E+02  3.72305263E+01 -1.34929032E+01  8.12725313E+00
  35   35   35     Rb   37  --   1.88185871E+02  3.50018990E+01 -1.07438148E+00  8.14118583E+00
  36   36   36     Rb   37  --   1.87447363E+02  3.48228565E+01 -2.99839351E-01  8.12835618E+00
  37   37   37     Rb   37  --   1.83997451E+02  3.48089772E+01  3.14094330E+00  8.13154320E+00
  38   38   38     Rb   37  --   1.82488080E+02  3.75386881E+01 -6.80389174E+00  8.12760264E+00
  39   39   39     Cs   55  --   2.44220581E+02  5.20198708E+01  1.05719230E+00  8.14135379E+00
  40   40   40     Cs   55  --   2.55265380E+02  5.29658002E+01  6.84143193E+00  8.14246126E+00
  41   41   41     Cs   55  --   2.61204372E+02  5.23343987E+01  1.78634554E+00  8.12924403E+00
  42   42   42     Cs   55  --   2.53017247E+02  5.25657974E+01 -1.08190299E-01  8.14150857E+00
  43   43   43     Cs   55  --   2.58273782E+02  5.39652855E+01 -4.76885954E+00  8.11600330E+00
  44   44   44     Au   79  --   1.96800778E+02  8.09658642E+01  8.64501452E-01  1.87283213E+01
  45   45   45     Au   79  --   1.94512809E+02  7.86656398E+01 -1.17322799E+01  1.87253585E+01
  46   46   46     Au   79  --   1.97899030E+02  7.34914610E+01 -1.78722635E+00  1.87409423E+01
  47   47   47     Au   79  --   2.18341101E+02  7.91165006E+01  1.90447859E+00  1.87745981E+01
  48   48   48     Au   79  --   1.90129048E+02  7.31880886E+01  2.27317349E+00  1.87425780E+01
  49   49   49     Au   79  --   1.88171151E+02  7.48119694E+01  4.38266768E+00  1.87345068E+01
  50   50   50     Tl   81  --   2.15978940E+02  7.72981291E+01 -2.18687403E+00  1.42813991E+01
  51   51   51     Tl   81  --   1.82656315E+02  7.96843382E+01 -1.07531855E+01  1.42221646E+01
  52   52   52     Tl   81  --   2.27089266E+02  8.23937125E+01 -1.60935001E+00  1.42601977E+01
  53   53   53     Tl   81  --   2.11717364E+02  7.59093472E+01  2.15134971E+00  1.42845192E+01
  54   54   54     Tl   81  --   2.14896889E+02  7.45884575E+01 -1.40007643E+00  1.42752300E+01
------------------------------------------------------------------------------------------------
  Sum                            1.04012558E+04  1.82129060E+03 -1.07169829E-11  5.21999999E+02
```

critic2 took 28.1 s, reading the grids included, with 16 threads (AMD EPYC).

The basins hold 522.000 of the cell's 522 valence electrons, and fill 1541.31 of its 1541.31 Å³. An atom's charge is the valence count that the calculation gives it, less the electrons N in its basin. Its radius is that of a sphere of the basin's volume.

| Site | Atoms | Fractional position | Valence | N | Charge (e) | Volume (Å³) | Radius (Å) |
| --- | --- | --- | --- | --- | --- | --- | --- |
| Cs1 | 1 | 0.214 0.258 0.449 | 9 | 8.141 | +0.859 | 36.19 | 2.05 |
| Cs2 | 1 | 0.504 0.949 0.626 | 9 | 8.143 | +0.857 | 37.83 | 2.08 |
| Cs3 | 1 | 0.236 0.699 0.135 | 9 | 8.129 | +0.871 | 38.71 | 2.10 |
| Cs4 | 1 | 0.802 0.856 0.746 | 9 | 8.142 | +0.858 | 37.49 | 2.08 |
| Cs5 | 1 | 0.329 0.155 0.811 | 9 | 8.116 | +0.884 | 38.27 | 2.09 |
| K1 | 1 | 0.841 0.440 0.701 | 9 | 8.138 | +0.862 | 20.74 | 1.70 |
| K2 | 1 | 0.645 0.101 0.878 | 9 | 8.146 | +0.854 | 20.58 | 1.70 |
| K3 | 1 | 0.562 0.720 0.169 | 9 | 8.148 | +0.852 | 20.42 | 1.70 |
| K4 | 1 | 0.599 0.363 0.356 | 9 | 8.133 | +0.867 | 21.35 | 1.72 |
| K5 | 1 | 0.590 0.430 0.604 | 9 | 8.136 | +0.864 | 19.57 | 1.67 |
| Rb1 | 1 | 0.854 0.145 0.148 | 9 | 8.154 | +0.846 | 26.12 | 1.84 |
| Rb2 | 1 | 0.999 0.765 0.423 | 9 | 8.127 | +0.873 | 27.87 | 1.88 |
| Rb3 | 1 | 0.952 0.489 0.032 | 9 | 8.141 | +0.859 | 27.89 | 1.88 |
| Rb4 | 1 | 0.365 0.952 0.244 | 9 | 8.128 | +0.872 | 27.78 | 1.88 |
| Rb5 | 1 | 0.677 0.753 0.399 | 9 | 8.132 | +0.868 | 27.27 | 1.87 |
| Rb6 | 1 | 0.328 0.517 0.503 | 9 | 8.128 | +0.872 | 27.04 | 1.86 |
| Tl1 | 1 | 0.312 0.556 0.835 | 15 | 14.281 | +0.719 | 32.00 | 1.97 |
| Tl2 | 1 | 0.451 0.313 0.973 | 15 | 14.222 | +0.778 | 27.07 | 1.86 |
| Tl3 | 1 | 0.888 0.537 0.329 | 15 | 14.260 | +0.740 | 33.65 | 2.00 |
| Tl4 | 1 | 0.896 0.193 0.414 | 15 | 14.284 | +0.716 | 31.37 | 1.96 |
| Tl5 | 1 | 0.952 0.914 0.028 | 15 | 14.275 | +0.725 | 31.84 | 1.97 |
| Au1 | 1 | 0.151 0.921 0.661 | 19 | 18.728 | +0.272 | 29.16 | 1.91 |
| Au2 | 1 | 0.520 0.572 0.955 | 19 | 18.725 | +0.275 | 28.82 | 1.90 |
| Au3 | 1 | 0.147 0.215 0.154 | 19 | 18.741 | +0.259 | 29.33 | 1.91 |
| Au4 | 1 | 0.010 0.221 0.798 | 19 | 18.775 | +0.225 | 32.35 | 1.98 |
| Au5 | 1 | 0.586 0.253 0.158 | 19 | 18.743 | +0.257 | 28.17 | 1.89 |
| Au6 | 1 | 0.182 0.699 0.638 | 19 | 18.735 | +0.265 | 27.88 | 1.88 |
| Cl1 | 1 | 0.198 0.868 0.838 | 7 | 7.569 | -0.569 | 34.13 | 2.01 |
| Cl2 | 1 | 0.797 0.954 0.443 | 7 | 7.806 | -0.806 | 35.52 | 2.04 |
| Cl3 | 1 | 0.603 0.650 0.734 | 7 | 7.559 | -0.559 | 32.29 | 1.98 |
| Cl4 | 1 | 0.743 0.391 0.980 | 7 | 7.545 | -0.545 | 30.41 | 1.94 |
| Cl5 | 1 | 0.159 0.396 0.158 | 7 | 7.568 | -0.568 | 30.59 | 1.94 |
| Cl6 | 1 | 0.120 0.035 0.153 | 7 | 7.556 | -0.556 | 32.25 | 1.97 |
| Cl7 | 1 | 0.070 0.494 0.456 | 7 | 7.798 | -0.798 | 35.29 | 2.03 |
| Cl8 | 1 | 0.446 0.496 0.175 | 7 | 7.569 | -0.569 | 31.06 | 1.95 |
| Cl9 | 1 | 0.931 0.120 0.722 | 7 | 7.556 | -0.556 | 32.05 | 1.97 |
| Cl10 | 1 | 0.512 0.871 0.917 | 7 | 7.832 | -0.832 | 36.60 | 2.06 |
| Cl11 | 1 | 0.106 0.980 0.481 | 7 | 7.550 | -0.550 | 29.71 | 1.92 |
| Cl12 | 1 | 0.836 0.716 0.034 | 7 | 7.772 | -0.772 | 38.02 | 2.09 |
| Cl13 | 1 | 0.086 0.329 0.867 | 7 | 7.539 | -0.539 | 30.68 | 1.94 |
| Cl14 | 1 | 0.446 0.114 0.351 | 7 | 7.558 | -0.558 | 32.86 | 1.99 |
| Cl15 | 1 | 0.390 0.760 0.535 | 7 | 7.558 | -0.558 | 30.55 | 1.94 |
| Cl16 | 1 | 0.681 0.962 0.133 | 7 | 7.812 | -0.812 | 36.82 | 2.06 |
| Cl17 | 1 | 0.976 0.632 0.729 | 7 | 7.552 | -0.552 | 30.91 | 1.95 |
| Cl18 | 1 | 0.658 0.190 0.598 | 7 | 7.790 | -0.790 | 35.39 | 2.04 |
| F1 | 1 | 0.387 0.298 0.538 | 7 | 7.879 | -0.879 | 19.97 | 1.68 |
| F2 | 1 | 0.968 0.749 0.228 | 7 | 7.816 | -0.816 | 17.07 | 1.60 |
| F3 | 1 | 0.382 0.419 0.758 | 7 | 7.811 | -0.811 | 16.96 | 1.59 |
| F4 | 1 | 0.431 0.118 0.998 | 7 | 7.820 | -0.820 | 16.79 | 1.59 |
| F5 | 1 | 0.796 0.578 0.505 | 7 | 7.828 | -0.828 | 16.07 | 1.57 |
| F6 | 1 | 0.339 0.726 0.288 | 7 | 7.876 | -0.876 | 19.40 | 1.67 |
| F7 | 1 | 0.631 0.323 0.807 | 7 | 7.821 | -0.821 | 16.89 | 1.59 |
| F8 | 1 | 0.811 0.296 0.255 | 7 | 7.835 | -0.835 | 17.72 | 1.62 |
| F9 | 1 | 0.589 0.564 0.380 | 7 | 7.873 | -0.873 | 18.52 | 1.64 |

For an error bar the charges were found again in r²SCAN with lighter settings: 500 eV, a 1×1×1 mesh, a grid of 144×150×150 points and no rVV10.

```
* Integrated atomic properties
# Integrable properties 1 to 4
# Id   cp   ncp   Name  Z   mult     Volume            Pop             Lap          electrons
  1    1    1      F    9   --   1.34248432E+02  9.80001932E+00  4.26899870E-01  7.87823393E+00
  2    2    2      F    9   --   1.15247917E+02  9.70796303E+00 -9.75530038E+00  7.81798840E+00
  3    3    3      F    9   --   1.14459662E+02  9.83072275E+00  5.20733301E+00  7.81108406E+00
  4    4    4      F    9   --   1.13259496E+02  9.77650082E+00 -5.97389688E+01  7.82162802E+00
  5    5    5      F    9   --   1.08257164E+02  9.72840976E+00  8.55306435E-01  7.82790070E+00
  6    6    6      F    9   --   1.30594077E+02  1.00576346E+01 -5.91760908E+00  7.87485776E+00
  7    7    7      F    9   --   1.13972408E+02  9.79793885E+00 -2.31567402E+00  7.82167625E+00
  8    8    8      F    9   --   1.19535944E+02  9.77799594E+00  1.42151667E+01  7.83576035E+00
  9    9    9      F    9   --   1.24763247E+02  9.84735278E+00 -2.04599128E+00  7.87101238E+00
  10   10   10     Cl   17  --   2.30164401E+02  1.71597279E+01 -3.65069423E+00  7.57019550E+00
  11   11   11     Cl   17  --   2.39499186E+02  1.76263196E+01 -1.57712408E+00  7.80905807E+00
  12   12   12     Cl   17  --   2.17699402E+02  1.73544662E+01 -5.85957441E+00  7.55943695E+00
  13   13   13     Cl   17  --   2.04983392E+02  1.74882894E+01 -9.90129796E-01  7.54540063E+00
  14   14   14     Cl   17  --   2.06452777E+02  1.75998037E+01  5.23311498E+01  7.57055957E+00
  15   15   15     Cl   17  --   2.17534670E+02  1.73534418E+01  1.74133183E+01  7.55778420E+00
  16   16   16     Cl   17  --   2.38090644E+02  1.77958604E+01  2.04272184E+00  7.79963687E+00
  17   17   17     Cl   17  --   2.09680132E+02  1.69225113E+01 -8.24130234E+00  7.57047122E+00
  18   18   18     Cl   17  --   2.16203927E+02  1.76783667E+01  1.52298135E+01  7.55741571E+00
  19   19   19     Cl   17  --   2.47091849E+02  1.75165060E+01 -1.01915740E+01  7.83558047E+00
  20   20   20     Cl   17  --   2.00324712E+02  1.73423377E+01 -3.38342187E+00  7.55116385E+00
  21   21   21     Cl   17  --   2.56528278E+02  1.71012341E+01  1.21297722E+00  7.77402274E+00
  22   22   22     Cl   17  --   2.07090478E+02  1.68581216E+01  8.40929946E+00  7.54051275E+00
  23   23   23     Cl   17  --   2.21889845E+02  1.84716948E+01 -5.04190900E-01  7.55927343E+00
  24   24   24     Cl   17  --   2.06208484E+02  1.85537623E+01  9.48872161E+00  7.55954839E+00
  25   25   25     Cl   17  --   2.48541472E+02  1.81667317E+01 -1.60454058E+01  7.81401405E+00
  26   26   26     Cl   17  --   2.08683360E+02  1.71611949E+01 -1.40022296E+00  7.55326378E+00
  27   27   27     Cl   17  --   2.38730392E+02  1.72459054E+01 -2.05480622E+00  7.79162493E+00
  28   28   28     K    19  --   1.40094917E+02  2.06733157E+01 -1.36919963E+00  8.13709254E+00
  29   29   29     K    19  --   1.38999181E+02  1.84341810E+01  1.43871271E+00  8.14442748E+00
  30   30   30     K    19  --   1.37889037E+02  1.88345522E+01 -4.20759953E+00  8.14664039E+00
  31   31   31     K    19  --   1.44172706E+02  1.73965150E+01  3.84029225E+00  8.13295865E+00
  32   32   32     K    19  --   1.32237353E+02  1.78436610E+01  1.42906444E+00  8.13615825E+00
  33   33   33     Rb   37  --   1.76373438E+02  3.90920662E+01  1.27487704E+00  8.15312984E+00
  34   34   34     Rb   37  --   1.88497072E+02  3.51469876E+01  3.09658336E+00  8.12704233E+00
  35   35   35     Rb   37  --   1.88423933E+02  3.88765716E+01 -1.79299007E+01  8.14039574E+00
  36   36   36     Rb   37  --   1.87754188E+02  3.44970043E+01  9.58909118E-01  8.12798933E+00
  37   37   37     Rb   37  --   1.84139619E+02  3.46218183E+01  1.51867693E+00  8.13041051E+00
  38   38   38     Rb   37  --   1.82631633E+02  3.45151004E+01 -3.06691637E+00  8.12752254E+00
  39   39   39     Cs   55  --   2.44446778E+02  5.36721284E+01  1.25041514E+01  8.14050943E+00
  40   40   40     Cs   55  --   2.55508898E+02  5.14836491E+01  2.42482720E+00  8.14094380E+00
  41   41   41     Cs   55  --   2.61191368E+02  6.28182885E+01 -1.80576434E+01  8.12791026E+00
  42   42   42     Cs   55  --   2.53039443E+02  5.11863077E+01 -1.06134530E-01  8.13974519E+00
  43   43   43     Cs   55  --   2.58442530E+02  5.24867307E+01 -8.83920069E+00  8.11562716E+00
  44   44   44     Au   79  --   1.96773340E+02  8.18937133E+01  1.47388214E+00  1.87276612E+01
  45   45   45     Au   79  --   1.94483842E+02  9.45878838E+01  4.27499263E+01  1.87242180E+01
  46   46   46     Au   79  --   1.97843236E+02  8.24263165E+01 -4.52676102E+01  1.87393658E+01
  47   47   47     Au   79  --   2.18127222E+02  7.98821898E+01 -2.94305023E+00  1.87727411E+01
  48   48   48     Au   79  --   1.90195686E+02  7.46834601E+01  2.18881414E+01  1.87428728E+01
  49   49   49     Au   79  --   1.88200132E+02  7.85731205E+01  5.32302499E+00  1.87348478E+01
  50   50   50     Tl   81  --   2.15924306E+02  7.48909953E+01  1.60674716E+00  1.42786901E+01
  51   51   51     Tl   81  --   1.82613409E+02  1.20016422E+02  1.90253301E+01  1.42201634E+01
  52   52   52     Tl   81  --   2.26958796E+02  7.79565798E+01  3.99503658E+01  1.42571698E+01
  53   53   53     Tl   81  --   2.11634123E+02  1.19429342E+02 -6.12833250E+01  1.42815736E+01
  54   54   54     Tl   81  --   2.14923848E+02  9.12588400E+01  9.40635033E+00  1.42730846E+01
------------------------------------------------------------------------------------------------
  Sum                            1.04012558E+04  1.96089855E+03  3.66462416E-12  5.21999997E+02
```

critic2 took 11.6 s, reading the grids included, with 16 threads (AMD EPYC).

Then they were found with those settings in the hybrid HSE06.

```
       N       E                     dE             d eps       ncg     rms          rms(c)
DAV:   1    -0.238062305630E+03   -0.23806E+03   -0.77535E+00   832   0.151E+01    0.282E+01
DAV:   2    -0.238174558561E+03   -0.11225E+00   -0.82294E-01  1008   0.331E+00    0.257E+01
DAV:   3    -0.238172828914E+03    0.17296E-02   -0.80636E-02  1072   0.115E+00    0.210E+01
DAV:   4    -0.238168337124E+03    0.44918E-02   -0.21791E-02   752   0.540E-01    0.160E+01
DAV:   5    -0.238167267585E+03    0.10695E-02   -0.10596E-02   560   0.356E-01    0.122E+01
DAV:   6    -0.238167085662E+03    0.18192E-03   -0.49404E-03   496   0.281E-01    0.930E+00
DAV:   7    -0.238167102370E+03   -0.16707E-04   -0.27906E-03   464   0.255E-01    0.708E+00
DAV:   8    -0.238167114764E+03   -0.12394E-04   -0.12290E-03   336   0.222E-01    0.537E+00
DAV:   9    -0.238167175840E+03   -0.61076E-04   -0.10471E-03   336   0.217E-01    0.411E+00
DAV:  10    -0.238167253134E+03   -0.77293E-04   -0.87953E-04   336   0.198E-01    0.314E+00
DAV:  11    -0.238167328364E+03   -0.75231E-04   -0.69021E-04   336   0.186E-01    0.241E+00
DAV:  12    -0.238167392126E+03   -0.63761E-04   -0.54188E-04   336   0.161E-01    0.185E+00
DAV:  13    -0.238167442816E+03   -0.50691E-04   -0.40574E-04   336   0.149E-01    0.143E+00
DAV:  14    -0.238167482607E+03   -0.39791E-04   -0.31640E-04   336   0.124E-01
   1 F= -.23816748E+03 E0= -.23816748E+03  d E =-.314391E-79
```

```
* Integrated atomic properties
# Integrable properties 1 to 4
# Id   cp   ncp   Name  Z   mult     Volume            Pop             Lap          electrons
  1    1    1      F    9   --   1.34314899E+02  9.80962911E+00  4.31529807E-01  7.88732697E+00
  2    2    2      F    9   --   1.15554714E+02  9.72414986E+00 -9.84381828E+00  7.83378407E+00
  3    3    3      F    9   --   1.14889130E+02  9.84816845E+00  2.81519746E+00  7.82826309E+00
  4    4    4      F    9   --   1.13515505E+02  9.79007236E+00 -6.30863209E+01  7.83485359E+00
  5    5    5      F    9   --   1.08301438E+02  9.74030406E+00  3.44999467E-01  7.83928286E+00
  6    6    6      F    9   --   1.30478210E+02  1.00666103E+01 -5.07740552E+00  7.88339239E+00
  7    7    7      F    9   --   1.14077681E+02  9.80998553E+00 -3.11533257E+00  7.83348433E+00
  8    8    8      F    9   --   1.19694814E+02  9.79199520E+00  1.68039143E+01  7.84952892E+00
  9    9    9      F    9   --   1.24632157E+02  9.85620733E+00 -2.25120919E+00  7.87936682E+00
  10   10   10     Cl   17  --   2.31070662E+02  1.71715099E+01 -4.03393720E+00  7.58186668E+00
  11   11   11     Cl   17  --   2.39662807E+02  1.76319084E+01 -2.19140745E+00  7.81446307E+00
  12   12   12     Cl   17  --   2.18217315E+02  1.73631683E+01 -5.53948358E+00  7.56783318E+00
  13   13   13     Cl   17  --   2.05408567E+02  1.74960508E+01 -3.53622840E-01  7.55306759E+00
  14   14   14     Cl   17  --   2.06974141E+02  1.76121186E+01  5.34510314E+01  7.58276175E+00
  15   15   15     Cl   17  --   2.17941940E+02  1.73623036E+01  1.94507678E+01  7.56646956E+00
  16   16   16     Cl   17  --   2.38451941E+02  1.78026094E+01  1.79327554E+00  7.80645500E+00
  17   17   17     Cl   17  --   2.10152407E+02  1.69307300E+01 -8.30359378E+00  7.57842407E+00
  18   18   18     Cl   17  --   2.16884276E+02  1.76898619E+01  1.00218031E+01  7.56892309E+00
  19   19   19     Cl   17  --   2.47326127E+02  1.75209618E+01 -1.22243286E+01  7.83958586E+00
  20   20   20     Cl   17  --   2.00814365E+02  1.73525108E+01 -3.62424375E+00  7.56092248E+00
  21   21   21     Cl   17  --   2.57042418E+02  1.71091601E+01  1.18862448E+00  7.78216203E+00
  22   22   22     Cl   17  --   2.07737109E+02  1.68686154E+01  7.80218614E+00  7.55099051E+00
  23   23   23     Cl   17  --   2.22566949E+02  1.84800063E+01  5.77220873E-01  7.56747704E+00
  24   24   24     Cl   17  --   2.06595324E+02  1.85607416E+01  9.32411254E+00  7.56642450E+00
  25   25   25     Cl   17  --   2.48764518E+02  1.81727030E+01 -1.53439979E+01  7.82024234E+00
  26   26   26     Cl   17  --   2.08956149E+02  1.71681430E+01 -1.39344109E+00  7.55984150E+00
  27   27   27     Cl   17  --   2.38940212E+02  1.72517492E+01 -2.02062405E+00  7.79755380E+00
  28   28   28     K    19  --   1.40361216E+02  2.06707773E+01 -1.12922593E+00  8.13440145E+00
  29   29   29     K    19  --   1.39222854E+02  1.84315969E+01  1.32663756E+00  8.14189174E+00
  30   30   30     K    19  --   1.38013066E+02  1.88315714E+01 -5.12654482E+00  8.14350613E+00
  31   31   31     K    19  --   1.44488059E+02  1.73929243E+01  3.90949938E+00  8.12959315E+00
  32   32   32     K    19  --   1.32326254E+02  1.78387344E+01  8.93486384E-01  8.13128288E+00
  33   33   33     Rb   37  --   1.76689045E+02  3.90913316E+01 -1.73126138E+00  8.15245338E+00
  34   34   34     Rb   37  --   1.88868659E+02  3.51447405E+01  4.43973952E+00  8.12451529E+00
  35   35   35     Rb   37  --   1.88726541E+02  3.88764754E+01 -1.79893255E+01  8.14024706E+00
  36   36   36     Rb   37  --   1.88015364E+02  3.44940541E+01  9.82621057E-01  8.12481176E+00
  37   37   37     Rb   37  --   1.84367871E+02  3.46192587E+01  1.52779742E+00  8.12759317E+00
  38   38   38     Rb   37  --   1.82921422E+02  3.45108053E+01 -2.86958405E+00  8.12313972E+00
  39   39   39     Cs   55  --   2.44098683E+02  5.36681859E+01  1.10540458E+01  8.13639538E+00
  40   40   40     Cs   55  --   2.55244031E+02  5.14813163E+01  2.45656136E+00  8.13807610E+00
  41   41   41     Cs   55  --   2.60842893E+02  6.28138048E+01 -1.98219176E+01  8.12295834E+00
  42   42   42     Cs   55  --   2.52811823E+02  5.11840971E+01 -7.16788070E-01  8.13708807E+00
  43   43   43     Cs   55  --   2.58166868E+02  5.24810967E+01 -7.78936233E+00  8.10988985E+00
  44   44   44     Au   79  --   1.95546619E+02  8.18779381E+01  3.09269845E+00  1.87127871E+01
  45   45   45     Au   79  --   1.93398031E+02  9.45771026E+01  4.72274231E+01  1.87145068E+01
  46   46   46     Au   79  --   1.96826076E+02  8.24131822E+01 -4.57691519E+01  1.87272364E+01
  47   47   47     Au   79  --   2.16713942E+02  7.98648687E+01 -1.94360223E+00  1.87566376E+01
  48   48   48     Au   79  --   1.89066884E+02  7.46702516E+01  2.22248553E+01  1.87302814E+01
  49   49   49     Au   79  --   1.87165759E+02  7.85618666E+01  4.29435835E+00  1.87240987E+01
  50   50   50     Tl   81  --   2.15192605E+02  7.48642505E+01  9.63409141E-01  1.42527862E+01
  51   51   51     Tl   81  --   1.81856267E+02  1.19985417E+02  2.16251178E+01  1.41901683E+01
  52   52   52     Tl   81  --   2.26290817E+02  7.79294878E+01  3.94047666E+01  1.42311962E+01
  53   53   53     Tl   81  --   2.10946168E+02  1.19404824E+02 -5.55123569E+01  1.42579612E+01
  54   54   54     Tl   81  --   2.14122187E+02  9.12347921E+01  9.37420721E+00  1.42497463E+01
------------------------------------------------------------------------------------------------
  Sum                            1.04012558E+04  1.96089673E+03  1.05710996E-11  5.21999997E+02
```

The error bar is the root of the sum of the squares of the two changes in each element's mean. It covers the settings and the choice between these two functionals, and not the choice of how to divide space.

| Element | First run (e) | Lighter settings (e) | HSE06 (e) | ± |
| --- | --- | --- | --- | --- |
| Cs | +0.866 | +0.867 | +0.871 | 0.004 |
| Rb | +0.865 | +0.866 | +0.868 | 0.002 |
| K | +0.860 | +0.861 | +0.864 | 0.003 |
| Tl | +0.735 | +0.738 | +0.764 | 0.026 |
| Au | +0.259 | +0.260 | +0.272 | 0.013 |
| Cl | -0.638 | -0.640 | -0.648 | 0.008 |
| F | -0.840 | -0.840 | -0.852 | 0.012 |

Hirshfeld's rule divides space otherwise. It shares the density at each point among the atoms in proportion to their free, neutral densities, and usually gives smaller charges. Here it was applied to the smooth valence density of the first run.

```
* Integrated atomic properties
# Integrable properties 1 to 4
# Id   cp   ncp   Name  Z   mult     Volume            Pop             Lap          electrons
  1    1    1      F    9   --   8.04295137E+01  9.43992863E+00 -1.71758890E+00  7.44391776E+00
  2    2    2      F    9   --   7.22493415E+01  9.39582252E+00 -1.89609628E+00  7.34669336E+00
  3    3    3      F    9   --   7.32543506E+01  9.31671915E+00 -1.83282986E+00  7.35278018E+00
  4    4    4      F    9   --   7.30624645E+01  9.34969031E+00 -1.80211453E+00  7.37715404E+00
  5    5    5      F    9   --   7.07122775E+01  9.42742417E+00 -1.88213567E+00  7.36882471E+00
  6    6    6      F    9   --   7.93365114E+01  9.44904791E+00 -1.70583451E+00  7.44661911E+00
  7    7    7      F    9   --   7.19723815E+01  9.37269132E+00 -1.80910575E+00  7.37539837E+00
  8    8    8      F    9   --   7.53720861E+01  9.41801798E+00 -1.76781653E+00  7.39081098E+00
  9    9    9      F    9   --   7.67367080E+01  9.39935422E+00 -1.78532001E+00  7.42000982E+00
  10   10   10     Cl   17  --   1.70609707E+02  1.72872736E+01 -7.85600193E-01  7.15341871E+00
  11   11   11     Cl   17  --   1.70634172E+02  1.69381811E+01 -1.23186361E+00  7.29351873E+00
  12   12   12     Cl   17  --   1.62901564E+02  1.70286325E+01 -8.77560161E-01  7.11168766E+00
  13   13   13     Cl   17  --   1.57883267E+02  1.69636198E+01 -7.17107210E-01  7.13948260E+00
  14   14   14     Cl   17  --   1.61102247E+02  1.68987172E+01 -7.95719562E-01  7.14890038E+00
  15   15   15     Cl   17  --   1.64416259E+02  1.67519986E+01 -8.04811194E-01  7.12985187E+00
  16   16   16     Cl   17  --   1.69985662E+02  1.70306924E+01 -1.22510224E+00  7.27776681E+00
  17   17   17     Cl   17  --   1.58436645E+02  1.69347092E+01 -8.53914425E-01  7.12474577E+00
  18   18   18     Cl   17  --   1.64085283E+02  1.67846259E+01 -7.82005872E-01  7.13556306E+00
  19   19   19     Cl   17  --   1.73552449E+02  1.80120241E+01 -1.26464652E+00  7.30910987E+00
  20   20   20     Cl   17  --   1.60340521E+02  1.69217281E+01 -7.36990054E-01  7.15354653E+00
  21   21   21     Cl   17  --   1.75635903E+02  1.69887540E+01 -1.16488574E+00  7.26735619E+00
  22   22   22     Cl   17  --   1.62790094E+02  1.68610111E+01 -7.31320778E-01  7.13575186E+00
  23   23   23     Cl   17  --   1.66329242E+02  1.68697171E+01 -7.76172429E-01  7.14459598E+00
  24   24   24     Cl   17  --   1.56955181E+02  1.70423185E+01 -8.62425295E-01  7.11505065E+00
  25   25   25     Cl   17  --   1.71451013E+02  1.70140378E+01 -1.25817258E+00  7.27531259E+00
  26   26   26     Cl   17  --   1.62075524E+02  1.70630318E+01 -7.69185687E-01  7.14019978E+00
  27   27   27     Cl   17  --   1.66116399E+02  1.70129270E+01 -1.29785239E+00  7.23575838E+00
  28   28   28     K    19  --   2.27616276E+02  1.86316119E+01  1.92819077E+00  8.77360432E+00
  29   29   29     K    19  --   2.26324563E+02  1.87963954E+01  1.81286714E+00  8.77579564E+00
  30   30   30     K    19  --   2.23155638E+02  1.83607616E+01  1.75686132E+00  8.76303259E+00
  31   31   31     K    19  --   2.26263705E+02  1.84387117E+01  1.90214044E+00  8.74280458E+00
  32   32   32     K    19  --   2.02043751E+02  1.85189837E+01  2.09398610E+00  8.73906811E+00
  33   33   33     Rb   37  --   2.56410022E+02  3.57006528E+01  1.83459949E+00  8.78800948E+00
  34   34   34     Rb   37  --   2.65492094E+02  3.78329193E+01  1.82245378E+00  8.72389578E+00
  35   35   35     Rb   37  --   2.78353447E+02  3.56379989E+01  1.80442262E+00  8.76967317E+00
  36   36   36     Rb   37  --   2.72751425E+02  3.54496510E+01  1.95162187E+00  8.75051981E+00
  37   37   37     Rb   37  --   2.58707862E+02  3.53841436E+01  1.81988414E+00  8.70257565E+00
  38   38   38     Rb   37  --   2.57928797E+02  3.81349131E+01  1.99878875E+00  8.72090933E+00
  39   39   39     Cs   55  --   3.30910656E+02  5.26658301E+01  2.00037298E+00  8.78208921E+00
  40   40   40     Cs   55  --   3.39510950E+02  5.35732001E+01  1.72031985E+00  8.74471008E+00
  41   41   41     Cs   55  --   3.41908098E+02  5.29282040E+01  1.93875322E+00  8.71920223E+00
  42   42   42     Cs   55  --   3.36206211E+02  5.31843628E+01  1.75790022E+00  8.75469108E+00
  43   43   43     Cs   55  --   3.33941034E+02  5.45496661E+01  2.06941190E+00  8.69816142E+00
  44   44   44     Au   79  --   1.91772723E+02  8.10699361E+01 -4.72750264E-01  1.88340905E+01
  45   45   45     Au   79  --   1.88695517E+02  7.87461635E+01 -5.42945729E-01  1.88068054E+01
  46   46   46     Au   79  --   1.88782860E+02  7.35470898E+01 -6.07700600E-01  1.87980947E+01
  47   47   47     Au   79  --   1.99118549E+02  7.91339212E+01 -7.43093379E-01  1.87946525E+01
  48   48   48     Au   79  --   1.83880239E+02  7.32343597E+01 -6.42660569E-01  1.87906073E+01
  49   49   49     Au   79  --   1.80380953E+02  7.48748121E+01 -5.76363144E-01  1.87988498E+01
  50   50   50     Tl   81  --   2.52880724E+02  7.77026361E+01  1.22769279E+00  1.46917320E+01
  51   51   51     Tl   81  --   2.22764508E+02  8.01721688E+01  1.82442050E+00  1.47198706E+01
  52   52   52     Tl   81  --   2.52812070E+02  8.27442041E+01  1.26809037E+00  1.46224222E+01
  53   53   53     Tl   81  --   2.53532326E+02  7.63141750E+01  1.10343560E+00  1.46966327E+01
  54   54   54     Tl   81  --   2.60684019E+02  7.49904361E+01  1.08347784E+00  1.46836731E+01
------------------------------------------------------------------------------------------------
  Sum                            1.04012558E+04  1.82129060E+03  5.05951281E-10  5.21999999E+02
```

critic2 took 53.8 s, reading the grids included, with 16 threads (AMD EPYC).

| Element | Valence | Mean N | Hirshfeld charge (e) | Bader charge (e) |
| --- | --- | --- | --- | --- |
| Cs | 9 | 8.740 | +0.260 | +0.866 |
| Rb | 9 | 8.743 | +0.257 | +0.865 |
| K | 9 | 8.759 | +0.241 | +0.860 |
| Tl | 15 | 14.683 | +0.317 | +0.735 |
| Au | 19 | 18.804 | +0.196 | +0.259 |
| Cl | 7 | 7.183 | -0.183 | -0.638 |
| F | 7 | 7.391 | -0.391 | -0.840 |

The nominal charges are oxidation states that were assumed with the composition, and not calculated, so they need not be this structure's. Against them the mean Bader charges are Cs +0.87 for +1 (87%), Rb +0.86 for +1 (86%), K +0.86 for +1 (86%), Tl +0.74 for +1 (74%), Au +0.26 for +1 (26%), Cl -0.64 for -1 (64%) and F -0.84 for -1 (84%).

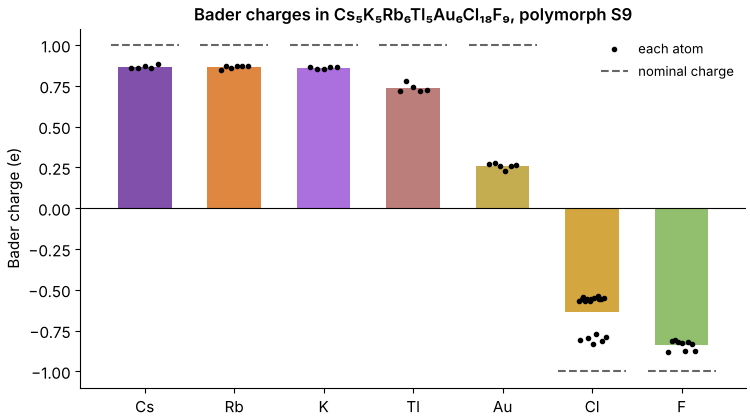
The Bader charge of each atom (dots) and each element's mean (bars), with the assumed nominal charges (dashed).

Neighbours are pairs with no third atom in the sphere that they span, and within 1.2 times either atom's nearest distance, with each distance scaled by the two covalent radii. A contact with under a fifth of the density of the densest one between the same elements is left out, as is one whose line dips twice. Along each pair's straight line the density of all electrons was interpolated, and its least value found. That lies close to the bond critical point of an unbent bond. It is low where closed shells touch, and higher where electrons are shared. Its place divides the distance into two radii.

| Pair | Distance (Å) | In the cell | Least density (e/Å³) | First radius (Å) | Second radius (Å) |
| --- | --- | --- | --- | --- | --- |
| Au4–Cl13 | 2.273 | 1 | 0.736 | 1.14 | 1.14 |
| Au5–Cl14 | 2.277 | 1 | 0.730 | 1.14 | 1.14 |
| Au4–Cl9 | 2.279 | 1 | 0.726 | 1.14 | 1.14 |
| Au5–Cl4 | 2.283 | 1 | 0.721 | 1.14 | 1.14 |
| Au6–Cl17 | 2.287 | 1 | 0.716 | 1.14 | 1.14 |
| Au1–Cl1 | 2.288 | 1 | 0.711 | 1.14 | 1.14 |
| Au3–Cl6 | 2.291 | 1 | 0.710 | 1.15 | 1.15 |
| Au1–Cl11 | 2.296 | 1 | 0.704 | 1.15 | 1.15 |
| Au3–Cl5 | 2.298 | 1 | 0.695 | 1.15 | 1.15 |
| Au2–Cl8 | 2.302 | 1 | 0.690 | 1.15 | 1.15 |
| Au2–Cl3 | 2.306 | 1 | 0.685 | 1.15 | 1.15 |
| Au6–Cl15 | 2.306 | 1 | 0.684 | 1.15 | 1.15 |
| Tl2–F4 | 2.328 | 1 | 0.373 | 1.26 | 1.07 |
| Tl1–F3 | 2.330 | 1 | 0.372 | 1.26 | 1.07 |
| Tl2–F7 | 2.358 | 1 | 0.345 | 1.27 | 1.08 |
| Tl3–F5 | 2.384 | 1 | 0.329 | 1.29 | 1.10 |
| Tl4–F8 | 2.384 | 1 | 0.329 | 1.29 | 1.10 |
| Tl3–F2 | 2.411 | 1 | 0.306 | 1.30 | 1.11 |
| Tl5–F2 | 2.492 | 1 | 0.257 | 1.35 | 1.15 |
| Au1–Au6 | 2.929 | 1 | 0.247 | 1.46 | 1.46 |
| Tl5–Cl12 | 2.832 | 1 | 0.239 | 1.39 | 1.44 |
| Tl4–Cl18 | 2.932 | 1 | 0.197 | 1.47 | 1.47 |
| Tl3–Cl7 | 3.010 | 1 | 0.169 | 1.47 | 1.54 |
| Tl4–Cl2 | 3.075 | 1 | 0.150 | 1.54 | 1.54 |
| K1–F7 | 2.497 | 1 | 0.170 | 1.30 | 1.20 |
| K5–F7 | 2.502 | 1 | 0.170 | 1.30 | 1.20 |
| K5–F3 | 2.504 | 1 | 0.167 | 1.30 | 1.20 |
| K2–F4 | 2.519 | 1 | 0.162 | 1.31 | 1.21 |
| K1–F5 | 2.521 | 1 | 0.161 | 1.31 | 1.21 |
| K2–F7 | 2.521 | 1 | 0.161 | 1.31 | 1.21 |
| K5–F9 | 2.554 | 1 | 0.155 | 1.33 | 1.23 |
| K3–F6 | 2.561 | 1 | 0.151 | 1.33 | 1.23 |
| K4–F1 | 2.568 | 1 | 0.147 | 1.34 | 1.23 |
| K3–F9 | 2.606 | 1 | 0.135 | 1.36 | 1.25 |
| K5–F5 | 2.648 | 1 | 0.122 | 1.38 | 1.27 |
| K4–F9 | 2.671 | 1 | 0.116 | 1.36 | 1.31 |
| K4–F8 | 2.681 | 1 | 0.111 | 1.39 | 1.29 |
| Rb4–F6 | 2.631 | 1 | 0.166 | 1.39 | 1.24 |
| Rb5–F5 | 2.647 | 1 | 0.159 | 1.43 | 1.22 |
| Rb4–F4 | 2.658 | 1 | 0.152 | 1.44 | 1.22 |
| Rb6–F1 | 2.689 | 1 | 0.147 | 1.43 | 1.26 |
| Rb3–F8 | 2.693 | 1 | 0.142 | 1.43 | 1.27 |
| Rb2–F2 | 2.706 | 1 | 0.137 | 1.46 | 1.24 |
| Rb6–F6 | 2.735 | 1 | 0.131 | 1.45 | 1.29 |
| Rb1–F8 | 2.736 | 1 | 0.130 | 1.45 | 1.29 |
| Rb5–F9 | 2.765 | 1 | 0.125 | 1.47 | 1.30 |
| Rb6–F9 | 2.869 | 1 | 0.099 | 1.52 | 1.35 |
| Rb2–F5 | 2.960 | 1 | 0.079 | 1.57 | 1.39 |
| Rb6–F3 | 3.165 | 1 | 0.051 | 1.68 | 1.49 |
| Tl2–Au5 | 3.093 | 1 | 0.182 | 1.52 | 1.58 |
| Tl1–Au6 | 3.194 | 1 | 0.151 | 1.57 | 1.63 |
| Tl2–Au2 | 3.261 | 1 | 0.141 | 1.63 | 1.63 |
| Tl1–Au2 | 3.369 | 1 | 0.110 | 1.65 | 1.72 |
| Tl2–Au3 | 3.416 | 1 | 0.103 | 1.71 | 1.71 |
| Tl4–Au3 | 3.472 | 1 | 0.093 | 1.74 | 1.74 |
| Tl5–Au4 | 3.500 | 1 | 0.091 | 1.75 | 1.75 |
| Cs3–F6 | 2.767 | 1 | 0.167 | 1.52 | 1.25 |
| Cs1–F1 | 2.825 | 1 | 0.149 | 1.55 | 1.27 |
| Cs5–F4 | 2.870 | 1 | 0.134 | 1.61 | 1.26 |
| Cs5–F1 | 2.880 | 1 | 0.133 | 1.58 | 1.30 |
| Cs5–F3 | 3.100 | 1 | 0.081 | 1.74 | 1.36 |
| Cs3–F2 | 3.131 | 1 | 0.080 | 1.75 | 1.38 |
| Tl1–Tl2 | 3.441 | 1 | 0.091 | 1.69 | 1.75 |
| K1–Cl4 | 3.054 | 1 | 0.092 | 1.44 | 1.62 |
| K2–Cl16 | 3.062 | 1 | 0.096 | 1.44 | 1.62 |
| K2–Cl10 | 3.084 | 1 | 0.093 | 1.45 | 1.63 |
| K3–Cl12 | 3.091 | 1 | 0.090 | 1.45 | 1.64 |
| K1–Cl7 | 3.108 | 1 | 0.088 | 1.46 | 1.65 |
| K5–Cl18 | 3.110 | 1 | 0.087 | 1.46 | 1.65 |
| K3–Cl8 | 3.124 | 1 | 0.083 | 1.47 | 1.66 |
| K2–Cl18 | 3.128 | 1 | 0.083 | 1.47 | 1.66 |
| K3–Cl10 | 3.136 | 1 | 0.084 | 1.47 | 1.66 |
| K4–Cl18 | 3.139 | 1 | 0.082 | 1.48 | 1.66 |
| K1–Cl17 | 3.156 | 1 | 0.075 | 1.48 | 1.67 |
| K3–Cl16 | 3.165 | 1 | 0.079 | 1.49 | 1.68 |
| K2–Cl9 | 3.213 | 1 | 0.069 | 1.51 | 1.70 |
| K4–Cl8 | 3.240 | 1 | 0.063 | 1.52 | 1.72 |
| Rb3–Cl12 | 3.133 | 1 | 0.107 | 1.54 | 1.60 |
| Rb5–Cl16 | 3.162 | 1 | 0.104 | 1.55 | 1.61 |
| Rb3–Cl4 | 3.189 | 1 | 0.094 | 1.56 | 1.63 |
| Rb1–Cl2 | 3.196 | 1 | 0.095 | 1.57 | 1.63 |
| Rb4–Cl14 | 3.233 | 1 | 0.086 | 1.58 | 1.65 |
| Rb1–Cl16 | 3.238 | 1 | 0.088 | 1.59 | 1.65 |
| Rb5–Cl15 | 3.248 | 1 | 0.076 | 1.62 | 1.62 |
| Rb3–Cl5 | 3.278 | 1 | 0.081 | 1.61 | 1.67 |
| Rb5–Cl2 | 3.278 | 1 | 0.082 | 1.61 | 1.67 |
| Rb3–Cl17 | 3.301 | 1 | 0.075 | 1.62 | 1.68 |
| Rb2–Cl2 | 3.334 | 1 | 0.073 | 1.63 | 1.70 |
| Rb2–Cl17 | 3.345 | 1 | 0.071 | 1.64 | 1.71 |
| Rb2–Cl7 | 3.345 | 1 | 0.072 | 1.61 | 1.74 |
| Rb6–Cl7 | 3.370 | 1 | 0.067 | 1.65 | 1.72 |
| Rb1–Cl4 | 3.376 | 1 | 0.068 | 1.65 | 1.72 |
| Rb6–Cl15 | 3.379 | 1 | 0.065 | 1.66 | 1.72 |
| Rb2–Cl6 | 3.387 | 1 | 0.062 | 1.66 | 1.73 |
| Rb1–Cl13 | 3.391 | 1 | 0.065 | 1.66 | 1.73 |
| Rb1–Cl6 | 3.409 | 1 | 0.062 | 1.67 | 1.74 |
| Rb4–Cl6 | 3.442 | 1 | 0.056 | 1.69 | 1.76 |
| Rb4–Cl15 | 3.457 | 1 | 0.053 | 1.69 | 1.76 |
| Rb3–Cl13 | 3.477 | 1 | 0.051 | 1.70 | 1.77 |
| Rb2–Cl11 | 3.485 | 1 | 0.052 | 1.71 | 1.78 |
| Rb4–Cl16 | 3.486 | 1 | 0.053 | 1.71 | 1.78 |
| Rb5–Cl3 | 3.573 | 1 | 0.038 | 1.75 | 1.82 |
| Rb4–Cl11 | 3.587 | 1 | 0.043 | 1.76 | 1.83 |
| Cs2–Cl10 | 3.374 | 1 | 0.094 | 1.72 | 1.65 |
| Cs1–Cl7 | 3.386 | 1 | 0.091 | 1.73 | 1.66 |
| Cs4–Cl12 | 3.401 | 1 | 0.088 | 1.73 | 1.67 |
| Cs2–Cl18 | 3.404 | 1 | 0.087 | 1.74 | 1.67 |
| Cs3–Cl10 | 3.404 | 1 | 0.088 | 1.74 | 1.67 |
| Cs1–Cl14 | 3.405 | 1 | 0.086 | 1.74 | 1.67 |
| Cs4–Cl10 | 3.407 | 1 | 0.090 | 1.74 | 1.67 |
| Cs2–Cl2 | 3.416 | 1 | 0.086 | 1.74 | 1.67 |
| Cs2–Cl14 | 3.437 | 1 | 0.079 | 1.75 | 1.68 |
| Cs4–Cl2 | 3.463 | 1 | 0.080 | 1.77 | 1.70 |
| Cs4–Cl17 | 3.465 | 1 | 0.076 | 1.77 | 1.70 |
| Cs3–Cl7 | 3.476 | 1 | 0.077 | 1.77 | 1.70 |
| Cs3–Cl8 | 3.492 | 1 | 0.072 | 1.78 | 1.71 |
| Cs2–Cl1 | 3.493 | 1 | 0.073 | 1.78 | 1.71 |
| Cs1–Cl11 | 3.542 | 1 | 0.067 | 1.81 | 1.74 |
| Cs4–Cl9 | 3.542 | 1 | 0.060 | 1.84 | 1.70 |
| Cs3–Cl1 | 3.544 | 1 | 0.060 | 1.84 | 1.70 |
| Cs2–Cl15 | 3.546 | 1 | 0.066 | 1.81 | 1.74 |
| Cs1–Cl5 | 3.562 | 1 | 0.063 | 1.82 | 1.75 |
| Cs1–Cl8 | 3.582 | 1 | 0.058 | 1.83 | 1.76 |
| Cs1–Cl9 | 3.589 | 1 | 0.060 | 1.83 | 1.76 |
| Cs5–Cl13 | 3.615 | 1 | 0.057 | 1.84 | 1.77 |
| Cs4–Cl3 | 3.640 | 1 | 0.054 | 1.86 | 1.78 |
| Cs2–Cl3 | 3.659 | 1 | 0.053 | 1.87 | 1.79 |
| Cs4–Cl11 | 3.698 | 1 | 0.050 | 1.89 | 1.81 |
| Cs5–Cl6 | 3.709 | 1 | 0.047 | 1.89 | 1.82 |
| Cs5–Cl18 | 3.780 | 1 | 0.044 | 1.93 | 1.85 |
| Cs5–Cl1 | 3.794 | 1 | 0.042 | 1.93 | 1.86 |
| Cs3–Cl5 | 3.799 | 1 | 0.035 | 1.98 | 1.82 |
| Cs5–Cl10 | 4.045 | 1 | 0.027 | 2.02 | 2.02 |
| K1–Au4 | 3.361 | 1 | 0.062 | 1.55 | 1.81 |
| K4–Au5 | 3.404 | 1 | 0.056 | 1.57 | 1.84 |
| Rb1–Au5 | 3.389 | 1 | 0.078 | 1.63 | 1.76 |
| Rb6–Au6 | 3.502 | 1 | 0.064 | 1.68 | 1.82 |
| Rb1–Au3 | 3.642 | 1 | 0.050 | 1.71 | 1.93 |
| Rb1–Au4 | 3.784 | 1 | 0.040 | 1.78 | 2.01 |
| Rb2–Au6 | 3.837 | 1 | 0.036 | 1.80 | 2.03 |
| Cs1–Au1 | 3.740 | 1 | 0.058 | 1.87 | 1.87 |
| Cs5–Au4 | 3.884 | 1 | 0.044 | 1.94 | 1.94 |
| Cs4–Au1 | 3.902 | 1 | 0.042 | 1.95 | 1.95 |
| Cs1–Au4 | 4.026 | 1 | 0.035 | 2.01 | 2.01 |
| Cs2–Au1 | 4.051 | 1 | 0.036 | 1.98 | 2.07 |
| Cs3–Au2 | 4.068 | 1 | 0.035 | 1.99 | 2.07 |
| Cs4–Au2 | 4.096 | 1 | 0.031 | 2.01 | 2.09 |
| Rb1–Tl5 | 3.823 | 1 | 0.035 | 1.84 | 1.99 |
| Rb3–Tl3 | 3.877 | 1 | 0.033 | 1.82 | 2.05 |
| Rb3–Tl1 | 3.993 | 1 | 0.025 | 1.88 | 2.12 |
| Cs1–Tl4 | 4.097 | 1 | 0.032 | 2.05 | 2.05 |
| Cs4–Tl4 | 4.179 | 1 | 0.024 | 2.09 | 2.09 |
| Cs2–Tl1 | 4.577 | 1 | 0.013 | 2.29 | 2.29 |
| K5–Rb5 | 3.603 | 1 | 0.027 | 1.73 | 1.87 |
| K5–Rb6 | 3.709 | 1 | 0.021 | 1.78 | 1.93 |
| K3–Rb5 | 3.800 | 1 | 0.020 | 1.82 | 1.98 |
| K4–Tl3 | 3.957 | 1 | 0.020 | 1.78 | 2.18 |
| Cs2–Cs4 | 4.249 | 1 | 0.020 | 2.12 | 2.12 |
| Cs2–Cs5 | 4.265 | 1 | 0.018 | 2.13 | 2.13 |
| K4–K5 | 3.572 | 1 | 0.021 | 1.79 | 1.79 |
| K2–K3 | 4.360 | 1 | 0.017 | 2.22 | 2.14 |
| Cs5–K5 | 3.877 | 1 | 0.020 | 2.09 | 1.78 |
| Cs4–K2 | 4.218 | 1 | 0.013 | 2.28 | 1.94 |
| Cs4–K3 | 4.556 | 1 | 0.014 | 2.46 | 2.10 |
| Rb2–Rb5 | 3.946 | 1 | 0.018 | 1.97 | 1.97 |
| Rb2–Rb4 | 4.275 | 1 | 0.009 | 2.14 | 2.14 |
| Rb1–Rb5 | 4.506 | 1 | 0.015 | 2.25 | 2.25 |
| Cs2–Rb5 | 4.517 | 1 | 0.011 | 2.35 | 2.17 |
| Cs4–Rb2 | 4.549 | 1 | 0.011 | 2.37 | 2.18 |

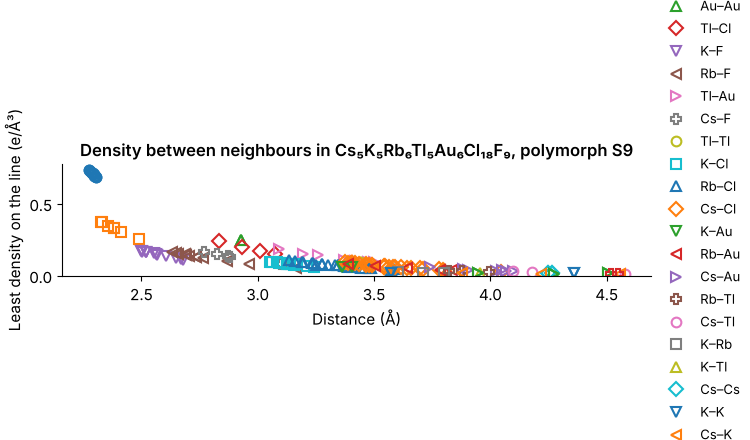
The least electron density on the straight line between each pair of neighbours, against their distance.

This is the density in e/Å³ along the densest contact of each pair of elements, against the share of the way from the first atom to the second.

| Share | Au–Cl, 2.27 Å | Tl–F, 2.33 Å | Au–Au, 2.93 Å | Tl–Cl, 2.83 Å | K–F, 2.50 Å | Rb–F, 2.63 Å | Tl–Au, 3.09 Å | Cs–F, 2.77 Å | Tl–Tl, 3.44 Å | K–Cl, 3.06 Å | Rb–Cl, 3.13 Å | Cs–Cl, 3.37 Å | K–Au, 3.36 Å | Rb–Au, 3.39 Å | Cs–Au, 3.74 Å | Rb–Tl, 3.82 Å | Cs–Tl, 4.10 Å | K–Rb, 3.60 Å | K–Tl, 3.96 Å | Cs–Cs, 4.25 Å | K–K, 3.57 Å | Cs–K, 3.88 Å | Rb–Rb, 3.95 Å | Cs–Rb, 4.52 Å |
| --- | --- | --- | --- | --- | --- | --- | --- | --- | --- | --- | --- | --- | --- | --- | --- | --- | --- | --- | --- | --- | --- | --- | --- | --- |
| 0.15 | 46.1 | 40.2 | 18.1 | 21.4 | 5.6 | 14.1 | 16.8 | 23.9 | 12.3 | 4.19 | 6.2 | 10.4 | 3.79 | 4.6 | 6.32 | 3.23 | 4.12 | 3.44 | 2.91 | 3.52 | 3.49 | 5.33 | 2.98 | 2.74 |
| 0.20 | 16.5 | 16.7 | 7.66 | 9.16 | 3.83 | 4.08 | 6.6 | 6.76 | 4.28 | 2.71 | 2.6 | 2.78 | 2.15 | 2.19 | 1.95 | 1.63 | 1.5 | 1.73 | 1.24 | 1.35 | 1.78 | 1.75 | 1.47 | 1.12 |
| 0.25 | 8.15 | 8.34 | 3.31 | 3.78 | 2.58 | 2.31 | 2.54 | 2.52 | 1.53 | 1.4 | 1.49 | 1.36 | 0.985 | 1.18 | 1.01 | 0.761 | 0.762 | 0.717 | 0.453 | 0.657 | 0.744 | 0.904 | 0.648 | 0.51 |
| 0.30 | 4 | 4.01 | 1.5 | 1.61 | 1.5 | 1.44 | 1.08 | 1.41 | 0.623 | 0.656 | 0.788 | 0.77 | 0.418 | 0.574 | 0.529 | 0.325 | 0.362 | 0.279 | 0.158 | 0.293 | 0.29 | 0.45 | 0.261 | 0.211 |
| 0.35 | 2.02 | 1.95 | 0.749 | 0.757 | 0.81 | 0.842 | 0.524 | 0.873 | 0.29 | 0.3 | 0.395 | 0.415 | 0.179 | 0.269 | 0.262 | 0.136 | 0.163 | 0.11 | 0.0581 | 0.124 | 0.114 | 0.21 | 0.103 | 0.0841 |
| 0.40 | 1.16 | 1.01 | 0.422 | 0.409 | 0.432 | 0.475 | 0.297 | 0.531 | 0.155 | 0.149 | 0.202 | 0.22 | 0.088 | 0.134 | 0.129 | 0.0616 | 0.0741 | 0.049 | 0.0267 | 0.0532 | 0.0487 | 0.0956 | 0.0432 | 0.0348 |
| 0.45 | 0.82 | 0.588 | 0.285 | 0.271 | 0.245 | 0.273 | 0.203 | 0.32 | 0.102 | 0.0991 | 0.123 | 0.126 | 0.0627 | 0.0841 | 0.0726 | 0.0373 | 0.0394 | 0.0296 | 0.0204 | 0.0263 | 0.0265 | 0.0449 | 0.0225 | 0.017 |
| 0.50 | 0.736 | 0.408 | 0.247 | 0.239 | 0.175 | 0.182 | 0.183 | 0.206 | 0.0918 | 0.103 | 0.109 | 0.0945 | 0.0724 | 0.0811 | 0.0576 | 0.0368 | 0.0315 | 0.0281 | 0.0261 | 0.0197 | 0.0215 | 0.0248 | 0.0178 | 0.0115 |
| 0.55 | 0.8 | 0.376 | 0.282 | 0.281 | 0.185 | 0.169 | 0.219 | 0.167 | 0.114 | 0.151 | 0.143 | 0.108 | 0.113 | 0.115 | 0.0707 | 0.0543 | 0.041 | 0.0413 | 0.0437 | 0.0265 | 0.0271 | 0.0204 | 0.023 | 0.0118 |
| 0.60 | 0.971 | 0.463 | 0.415 | 0.397 | 0.271 | 0.228 | 0.329 | 0.198 | 0.178 | 0.25 | 0.23 | 0.168 | 0.201 | 0.195 | 0.117 | 0.0972 | 0.0718 | 0.082 | 0.0821 | 0.0536 | 0.0501 | 0.0298 | 0.0443 | 0.0187 |
| 0.65 | 1.24 | 0.707 | 0.741 | 0.611 | 0.47 | 0.384 | 0.587 | 0.316 | 0.323 | 0.434 | 0.399 | 0.295 | 0.384 | 0.368 | 0.222 | 0.189 | 0.14 | 0.184 | 0.162 | 0.125 | 0.116 | 0.0676 | 0.105 | 0.0433 |
| 0.70 | 1.57 | 1.23 | 1.5 | 0.957 | 0.893 | 0.728 | 1.18 | 0.593 | 0.657 | 0.748 | 0.696 | 0.538 | 0.803 | 0.772 | 0.471 | 0.4 | 0.297 | 0.425 | 0.344 | 0.294 | 0.294 | 0.182 | 0.264 | 0.121 |
| 0.75 | 1.91 | 2.25 | 3.31 | 1.44 | 1.77 | 1.48 | 2.65 | 1.23 | 1.55 | 1.23 | 1.16 | 0.959 | 1.85 | 1.79 | 1.13 | 0.948 | 0.694 | 0.943 | 0.809 | 0.656 | 0.75 | 0.508 | 0.652 | 0.345 |
| 0.80 | 2.65 | 4.19 | 7.67 | 1.94 | 3.53 | 3.04 | 6.34 | 2.62 | 4.26 | 1.8 | 1.75 | 1.56 | 4.66 | 4.56 | 3.06 | 2.68 | 1.96 | 1.89 | 2.29 | 1.34 | 1.78 | 1.35 | 1.47 | 0.938 |
| 0.85 | 8.27 | 7.53 | 18.1 | 3.23 | 6.82 | 6.15 | 15.4 | 5.54 | 12.3 | 2.63 | 2.51 | 2.21 | 12.1 | 12 | 8.91 | 8.7 | 6.74 | 3.78 | 7.68 | 3.51 | 3.48 | 3.05 | 2.98 | 2.19 |

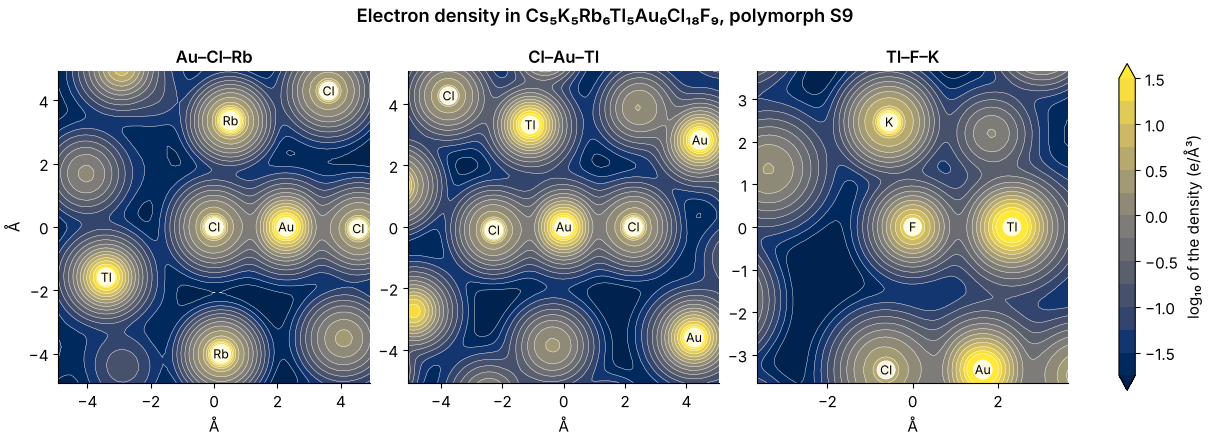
The density of all electrons in planes through Au–Cl–Rb, Cl–Au–Tl and Tl–F–K, with contours a quarter of a decade apart. Atoms within 0.35 Å of a plane are labelled.

The electron localisation function, ELF, is near 1 where electrons pair, 0.5 in a uniform gas, and near 0 between closed shells. It was found from the smooth valence orbitals on a grid of 72×80×80 points, so it is only qualitative near a nucleus, and means nothing inside the cores. These are its values along the same lines.

| Share | Au–Cl | Tl–F | Au–Au | Tl–Cl | K–F | Rb–F | Tl–Au | Cs–F | Tl–Tl | K–Cl | Rb–Cl | Cs–Cl | K–Au | Rb–Au | Cs–Au | Rb–Tl | Cs–Tl | K–Rb | K–Tl | Cs–Cs | K–K | Cs–K | Rb–Rb | Cs–Rb |
| --- | --- | --- | --- | --- | --- | --- | --- | --- | --- | --- | --- | --- | --- | --- | --- | --- | --- | --- | --- | --- | --- | --- | --- | --- |
| 0.25 | 0.57 | 0.15 | 0.54 | 0.18 | 0.87 | 0.88 | 0.25 | 0.87 | 0.32 | 0.86 | 0.89 | 0.90 | 0.84 | 0.89 | 0.90 | 0.87 | 0.90 | 0.82 | 0.78 | 0.89 | 0.83 | 0.91 | 0.86 | 0.87 |
| 0.30 | 0.47 | 0.17 | 0.46 | 0.29 | 0.86 | 0.88 | 0.37 | 0.90 | 0.39 | 0.78 | 0.84 | 0.89 | 0.71 | 0.82 | 0.86 | 0.76 | 0.85 | 0.62 | 0.50 | 0.82 | 0.66 | 0.87 | 0.71 | 0.75 |
| 0.35 | 0.33 | 0.25 | 0.38 | 0.34 | 0.78 | 0.83 | 0.38 | 0.88 | 0.30 | 0.48 | 0.67 | 0.80 | 0.34 | 0.58 | 0.74 | 0.45 | 0.69 | 0.24 | 0.11 | 0.61 | 0.29 | 0.77 | 0.38 | 0.43 |
| 0.40 | 0.23 | 0.30 | 0.29 | 0.25 | 0.50 | 0.65 | 0.27 | 0.80 | 0.18 | 0.12 | 0.29 | 0.52 | 0.06 | 0.18 | 0.37 | 0.09 | 0.28 | 0.03 | 0.01 | 0.19 | 0.05 | 0.48 | 0.07 | 0.09 |
| 0.45 | 0.21 | 0.24 | 0.20 | 0.15 | 0.16 | 0.28 | 0.18 | 0.52 | 0.10 | 0.04 | 0.06 | 0.15 | 0.03 | 0.04 | 0.07 | 0.02 | 0.04 | 0.01 | 0.01 | 0.02 | 0.01 | 0.12 | 0.01 | 0.01 |
| 0.50 | 0.34 | 0.14 | 0.15 | 0.17 | 0.04 | 0.08 | 0.15 | 0.17 | 0.08 | 0.07 | 0.06 | 0.05 | 0.07 | 0.05 | 0.04 | 0.03 | 0.02 | 0.01 | 0.05 | 0.01 | 0.01 | 0.01 | 0.01 | 0.01 |
| 0.55 | 0.57 | 0.12 | 0.19 | 0.36 | 0.07 | 0.05 | 0.21 | 0.06 | 0.19 | 0.34 | 0.22 | 0.12 | 0.22 | 0.15 | 0.08 | 0.14 | 0.09 | 0.03 | 0.25 | 0.02 | 0.01 | 0.01 | 0.01 | 0.00 |
| 0.60 | 0.75 | 0.28 | 0.27 | 0.63 | 0.25 | 0.18 | 0.30 | 0.12 | 0.31 | 0.69 | 0.61 | 0.44 | 0.34 | 0.30 | 0.21 | 0.36 | 0.34 | 0.18 | 0.45 | 0.19 | 0.05 | 0.01 | 0.07 | 0.01 |
| 0.65 | 0.82 | 0.55 | 0.36 | 0.80 | 0.58 | 0.47 | 0.37 | 0.37 | 0.39 | 0.82 | 0.80 | 0.74 | 0.39 | 0.37 | 0.31 | 0.42 | 0.47 | 0.55 | 0.46 | 0.61 | 0.29 | 0.14 | 0.37 | 0.11 |
| 0.70 | 0.81 | 0.74 | 0.46 | 0.86 | 0.77 | 0.72 | 0.44 | 0.66 | 0.42 | 0.87 | 0.86 | 0.84 | 0.43 | 0.43 | 0.37 | 0.44 | 0.45 | 0.79 | 0.44 | 0.81 | 0.65 | 0.54 | 0.71 | 0.49 |
| 0.75 | 0.76 | 0.82 | 0.54 | 0.86 | 0.83 | 0.82 | 0.53 | 0.80 | 0.34 | 0.88 | 0.88 | 0.88 | 0.50 | 0.50 | 0.45 | 0.42 | 0.45 | 0.88 | 0.43 | 0.89 | 0.82 | 0.79 | 0.85 | 0.77 |

| Pair | Mean ELF where the density is least |
| --- | --- |
| Au–Cl | 0.33 |
| Tl–F | 0.11 |
| Au–Au | 0.15 |
| Tl–Cl | 0.13 |
| K–F | 0.04 |
| Rb–F | 0.04 |
| Tl–Au | 0.11 |
| Cs–F | 0.05 |
| Tl–Tl | 0.07 |
| K–Cl | 0.03 |
| Rb–Cl | 0.03 |
| Cs–Cl | 0.04 |
| K–Au | 0.03 |
| Rb–Au | 0.03 |
| Cs–Au | 0.02 |
| Rb–Tl | 0.02 |
| Cs–Tl | 0.01 |
| K–Rb | 0.01 |
| K–Tl | 0.01 |
| Cs–Cs | 0.01 |
| K–K | 0.01 |
| Cs–K | 0.01 |
| Rb–Rb | 0.01 |
| Cs–Rb | 0.00 |

Its maxima above 0.6 that lie over 0.45 Å from every nucleus mark bonding pairs, lone pairs, or the closed outer shell of an anion or a cation. One this close to a heavy atom can lie inside its core. In a void with almost no density the function is unreliable. Those over 0.5 Å beyond the nearest atom's covalent radius aren't listed. This is the highest beside each site.

| Nearest site | ELF | Fractional position | Distance (Å) | Next nearest | Its distance (Å) |
| --- | --- | --- | --- | --- | --- |
| Cs3 | 0.91 | 0.306 0.675 0.138 | 0.87 | F6 | 2.42 |
| Cs5 | 0.91 | 0.306 0.088 0.888 | 0.90 | F4 | 2.51 |
| Cs2 | 0.91 | 0.569 0.938 0.650 | 0.92 | Cl10 | 2.89 |
| Cs1 | 0.91 | 0.264 0.325 0.412 | 0.87 | F1 | 2.42 |
| Cs4 | 0.91 | 0.750 0.788 0.812 | 0.91 | Cl10 | 3.04 |
| Cl13 | 0.91 | 0.153 0.312 0.862 | 0.80 | Au4 | 2.61 |
| Cl4 | 0.91 | 0.736 0.412 0.912 | 0.81 | K1 | 2.37 |
| Cl6 | 0.91 | 0.167 0.038 0.088 | 0.80 | Au3 | 2.69 |
| Cl3 | 0.91 | 0.639 0.600 0.725 | 0.78 | Au2 | 2.59 |
| Cl17 | 0.91 | 0.944 0.688 0.725 | 0.77 | Au6 | 2.61 |
| Cl9 | 0.91 | 0.944 0.162 0.650 | 0.77 | Au4 | 2.63 |
| Cl5 | 0.91 | 0.181 0.388 0.212 | 0.78 | Au3 | 2.67 |
| Cl14 | 0.90 | 0.444 0.050 0.350 | 0.81 | Rb4 | 2.59 |
| Cl11 | 0.90 | 0.125 0.050 0.438 | 0.78 | Au1 | 2.66 |
| Cl15 | 0.90 | 0.403 0.812 0.550 | 0.80 | Au6 | 2.62 |
| Cl8 | 0.90 | 0.403 0.438 0.200 | 0.78 | Au2 | 2.59 |
| Cl1 | 0.90 | 0.167 0.800 0.888 | 0.79 | Au1 | 2.62 |
| Rb4 | 0.90 | 0.375 0.938 0.188 | 0.78 | F4 | 2.30 |
| Rb3 | 0.90 | 0.958 0.425 0.038 | 0.77 | F8 | 2.44 |
| Rb6 | 0.90 | 0.347 0.500 0.450 | 0.76 | F1 | 2.36 |
| Rb1 | 0.90 | 0.792 0.138 0.200 | 0.77 | F8 | 2.43 |
| Rb5 | 0.90 | 0.653 0.688 0.450 | 0.76 | F5 | 2.25 |
| Rb2 | 0.90 | 0.958 0.800 0.388 | 0.77 | F2 | 2.34 |
| Cl12 | 0.89 | 0.764 0.712 0.075 | 0.82 | K3 | 2.28 |
| Cl18 | 0.89 | 0.667 0.175 0.662 | 0.79 | K2 | 2.35 |
| Cl2 | 0.88 | 0.847 0.912 0.462 | 0.80 | Rb2 | 2.63 |
| Cl7 | 0.88 | 0.125 0.462 0.438 | 0.77 | Cs1 | 2.70 |
| Cl16 | 0.88 | 0.681 0.000 0.062 | 0.80 | K2 | 2.27 |
| K1 | 0.88 | 0.819 0.412 0.675 | 0.68 | F7 | 2.20 |
| Cl10 | 0.88 | 0.472 0.825 0.988 | 0.78 | K3 | 2.65 |
| K2 | 0.88 | 0.597 0.112 0.862 | 0.65 | F4 | 2.13 |
| K5 | 0.88 | 0.583 0.488 0.600 | 0.70 | F3 | 2.37 |
| K4 | 0.88 | 0.556 0.400 0.350 | 0.68 | F1 | 2.30 |
| K3 | 0.88 | 0.514 0.675 0.212 | 0.68 | F6 | 2.16 |
| F3 | 0.84 | 0.333 0.400 0.775 | 0.56 | Tl1 | 2.38 |
| F4 | 0.84 | 0.389 0.088 0.038 | 0.55 | Rb4 | 2.28 |
| F2 | 0.84 | 0.972 0.762 0.262 | 0.55 | Rb2 | 2.17 |
| F5 | 0.84 | 0.819 0.550 0.538 | 0.56 | K1 | 1.99 |
| F7 | 0.84 | 0.611 0.300 0.788 | 0.55 | K5 | 2.23 |
| F8 | 0.84 | 0.764 0.288 0.288 | 0.54 | K4 | 2.21 |
| F9 | 0.84 | 0.583 0.600 0.338 | 0.55 | K3 | 2.06 |
| F6 | 0.84 | 0.333 0.675 0.312 | 0.56 | Rb6 | 2.29 |
| F1 | 0.84 | 0.389 0.250 0.550 | 0.55 | K4 | 2.64 |

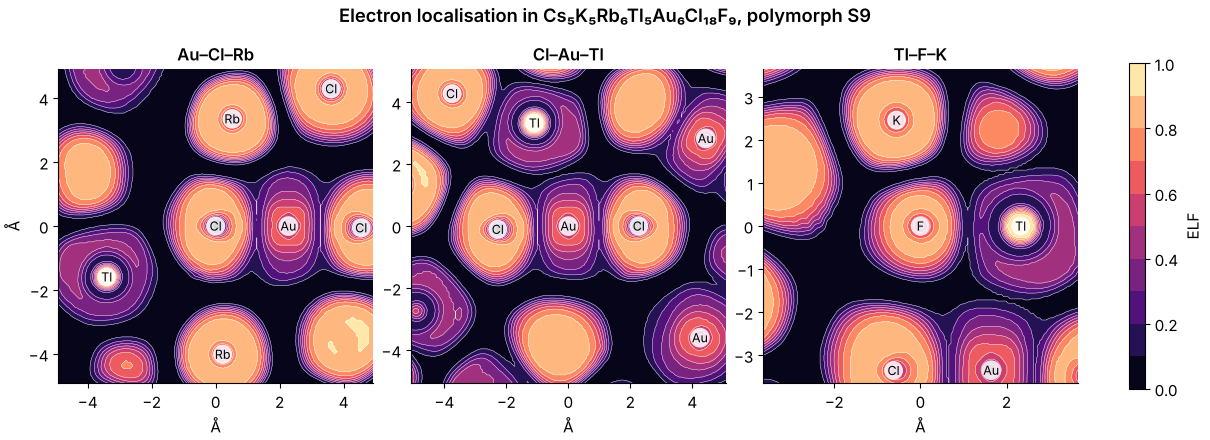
The electron localisation function of the valence electrons in planes through Au–Cl–Rb, Cl–Au–Tl and Tl–F–K. Atoms within 0.35 Å of a plane are labelled, and values inside their cores mean nothing. Any specks or ragged edges where the density is low are numerical noise.

VASP averages an electron's electrostatic energy in the smooth density over a small sphere round each nucleus. Between atoms of one element, a lower energy tends to bind the core electrons more tightly. It isn't a core level, which also feels exchange and correlation, and the true shape of the atom's own shells inside its sphere. So calculated core levels can split by more or less. These are VASP's values in eV, with the atoms in order of atomic number.

```
 average (electrostatic) potential at core
       1-118.1649       2-119.5449       3-119.3608       4-118.8906       5-119.2767
       6-118.1314       7-118.9569       8-119.0834       9-118.4862      10-152.4140
      11-151.0071      12-152.2606      13-152.0780      14-152.4114      15-152.2403
      16-150.8331      17-152.1381      18-152.3715      19-150.5307      20-152.2293
      21-151.0199      22-152.2877      23-152.1622      24-152.4809      25-150.9273
      26-152.4544      27-150.9536      28 -83.6441      29 -83.2446      30 -83.3140
      31 -83.5277      32 -83.2927      33 -58.7847      34 -58.8503      35 -58.8923
      36 -58.2649      37 -58.6939      38 -58.2152      39 -75.8025      40 -76.0848
      41 -75.8542      42 -76.1861      43 -75.7828      44 -97.5317      45 -97.3106
      46 -97.5591      47 -97.7018      48 -97.4464      49 -97.8030      50 -57.0307
      51 -56.2271      52 -56.4915      53 -56.4754      54 -56.6034
```

| Site | Energy at the core (eV) | Below the element's mean (eV) | Madelung potential of the Bader charges (V) | Of the nominal charges (V) |
| --- | --- | --- | --- | --- |
| Cs1 | -75.802 | -0.14 | -5.78 | -6.64 |
| Cs2 | -76.085 | +0.14 | -5.91 | -7.58 |
| Cs3 | -75.854 | -0.09 | -6.46 | -8.07 |
| Cs4 | -76.186 | +0.24 | -5.84 | -7.40 |
| Cs5 | -75.783 | -0.16 | -6.72 | -7.75 |
| K1 | -83.644 | +0.24 | -7.87 | -9.77 |
| K2 | -83.245 | -0.16 | -8.08 | -9.79 |
| K3 | -83.314 | -0.09 | -7.94 | -9.86 |
| K4 | -83.528 | +0.12 | -7.64 | -8.88 |
| K5 | -83.293 | -0.11 | -8.57 | -10.56 |
| Rb1 | -58.785 | +0.17 | -5.94 | -6.50 |
| Rb2 | -58.850 | +0.23 | -7.16 | -9.27 |
| Rb3 | -58.892 | +0.28 | -5.82 | -7.12 |
| Rb4 | -58.265 | -0.35 | -7.44 | -9.01 |
| Rb5 | -58.694 | +0.08 | -7.51 | -9.80 |
| Rb6 | -58.215 | -0.40 | -7.55 | -8.79 |
| Tl1 | -57.031 | +0.47 | -4.80 | -5.84 |
| Tl2 | -56.227 | -0.34 | -6.92 | -7.29 |
| Tl3 | -56.492 | -0.07 | -6.60 | -9.04 |
| Tl4 | -56.475 | -0.09 | -5.60 | -7.54 |
| Tl5 | -56.603 | +0.04 | -5.91 | -7.86 |
| Au1 | -97.532 | -0.03 | -2.75 | -7.27 |
| Au2 | -97.311 | -0.25 | -3.06 | -8.00 |
| Au3 | -97.559 | 0.00 | -2.43 | -7.33 |
| Au4 | -97.702 | +0.14 | -2.02 | -7.02 |
| Au5 | -97.446 | -0.11 | -3.00 | -7.85 |
| Au6 | -97.803 | +0.24 | -2.54 | -7.15 |
| Cl1 | -152.414 | +0.59 | +4.88 | +9.09 |
| Cl2 | -151.007 | -0.82 | +5.86 | +6.52 |
| Cl3 | -152.261 | +0.44 | +3.69 | +6.89 |
| Cl4 | -152.078 | +0.26 | +3.78 | +7.92 |
| Cl5 | -152.411 | +0.59 | +5.49 | +9.96 |
| Cl6 | -152.240 | +0.42 | +4.08 | +7.73 |
| Cl7 | -150.833 | -0.99 | +5.64 | +6.81 |
| Cl8 | -152.138 | +0.32 | +4.30 | +8.28 |
| Cl9 | -152.371 | +0.55 | +4.72 | +9.18 |
| Cl10 | -150.531 | -1.29 | +5.81 | +6.63 |
| Cl11 | -152.229 | +0.41 | +4.38 | +8.59 |
| Cl12 | -151.020 | -0.80 | +5.55 | +6.94 |
| Cl13 | -152.288 | +0.47 | +4.24 | +8.86 |
| Cl14 | -152.162 | +0.34 | +4.21 | +8.23 |
| Cl15 | -152.481 | +0.66 | +4.35 | +8.08 |
| Cl16 | -150.927 | -0.89 | +6.06 | +7.42 |
| Cl17 | -152.454 | +0.63 | +4.33 | +7.90 |
| Cl18 | -150.954 | -0.87 | +5.63 | +6.69 |
| F1 | -118.165 | -0.71 | +7.50 | +8.45 |
| F2 | -119.545 | +0.67 | +6.76 | +7.77 |
| F3 | -119.361 | +0.48 | +6.98 | +8.88 |
| F4 | -118.891 | +0.01 | +6.78 | +8.42 |
| F5 | -119.277 | +0.40 | +6.92 | +7.47 |
| F6 | -118.131 | -0.75 | +7.23 | +7.70 |
| F7 | -118.957 | +0.08 | +6.82 | +8.26 |
| F8 | -119.083 | +0.21 | +7.97 | +10.02 |
| F9 | -118.486 | -0.39 | +7.65 | +8.21 |

The Madelung potentials are Ewald sums over point charges at the other nuclei. A higher one binds electrons more tightly, but it leaves out the atom's own charge and the shapes of its neighbours, so it need not follow small shifts. Their energy, E = ½ Σ qV, is -2.17 eV per atom with the Bader charges and -4.04 with the nominal ones.

## Thermal expansion and heat capacity of polymorph S9

The phonons here are calculated in the learned interatomic potential that was used for the structure search.

A harmonic crystal doesn't expand. A real one does because its frequencies change with strain, so that straining it can lower the phonons' free energy at the cost of some elastic energy. Two routes are taken. The first expands to first order about the static structure, which gives every direction. The second finds the least of the free energy over several volumes, which also gives the bulk modulus against temperature, but it keeps the static shape of the cell at each volume. Neither includes the change of frequency that the phonons' own amplitudes bring.

### Polymorph S9

The structure (P1, 54 atoms) was taken from DFT and relaxed again in the learned potential, since phonons need a structure at rest in the forces that are used. Its volume went from 28.543 to 28.917 Å³ per atom, a change of 1.3%, and the furthest that an atom moved within the cell was 0.169 Å. The conventional cell is then a = 11.950, b = 12.609 and c = 12.659 Å, with α = 62.3°, β = 69.3° and γ = 87.9°.

The force constants come from moving each of the 54 atoms of the primitive cell by ±0.02 Å along three axes, in a supercell of 1620 atoms whose shortest repeat is 37.3 Å. On a mesh of 6×6×8 wave vectors, which avoids Γ, the frequencies reach 10.83 THz and average 3.62 THz. The lowest is 0.09 THz, so none is imaginary.

The mesh's modes are spread as follows, per atom of the crystal. Each mode is divided among the elements by their shares of its kinetic energy.

| Frequency (THz) | All | F | Cl | K | Rb | Cs | Au | Tl |
| --- | --- | --- | --- | --- | --- | --- | --- | --- |
| 0.00 to 0.36 | 0.0243 | 0.0008 | 0.0039 | 0.0009 | 0.0022 | 0.0038 | 0.0069 | 0.0059 |
| 0.36 to 0.72 | 0.1434 | 0.0044 | 0.0231 | 0.0043 | 0.0116 | 0.0201 | 0.0428 | 0.0370 |
| 0.72 to 1.08 | 0.2757 | 0.0076 | 0.0392 | 0.0075 | 0.0213 | 0.0388 | 0.0839 | 0.0775 |
| 1.08 to 1.44 | 0.2851 | 0.0086 | 0.0318 | 0.0076 | 0.0326 | 0.0648 | 0.0747 | 0.0650 |
| 1.44 to 1.81 | 0.2236 | 0.0076 | 0.0264 | 0.0079 | 0.0482 | 0.0602 | 0.0366 | 0.0368 |
| 1.81 to 2.17 | 0.1881 | 0.0088 | 0.0330 | 0.0115 | 0.0627 | 0.0317 | 0.0213 | 0.0192 |
| 2.17 to 2.53 | 0.1834 | 0.0125 | 0.0626 | 0.0178 | 0.0480 | 0.0195 | 0.0158 | 0.0071 |
| 2.53 to 2.89 | 0.1608 | 0.0086 | 0.0746 | 0.0215 | 0.0322 | 0.0126 | 0.0052 | 0.0061 |
| 2.89 to 3.25 | 0.1445 | 0.0118 | 0.0730 | 0.0223 | 0.0216 | 0.0087 | 0.0027 | 0.0045 |
| 3.25 to 3.61 | 0.1650 | 0.0168 | 0.0931 | 0.0267 | 0.0145 | 0.0068 | 0.0041 | 0.0031 |
| 3.61 to 3.97 | 0.1689 | 0.0164 | 0.1080 | 0.0228 | 0.0100 | 0.0038 | 0.0057 | 0.0021 |
| 3.97 to 4.33 | 0.1709 | 0.0146 | 0.1170 | 0.0220 | 0.0081 | 0.0031 | 0.0048 | 0.0015 |
| 4.33 to 4.69 | 0.1064 | 0.0176 | 0.0550 | 0.0261 | 0.0049 | 0.0010 | 0.0005 | 0.0012 |
| 4.69 to 5.06 | 0.0932 | 0.0220 | 0.0457 | 0.0180 | 0.0055 | 0.0004 | 0.0003 | 0.0013 |
| 5.06 to 5.42 | 0.0725 | 0.0438 | 0.0089 | 0.0148 | 0.0031 | 0.0006 | 0.0001 | 0.0014 |
| 5.42 to 5.78 | 0.0568 | 0.0379 | 0.0038 | 0.0110 | 0.0025 | 0.0007 | 0.0000 | 0.0008 |
| 5.78 to 6.14 | 0.0204 | 0.0138 | 0.0008 | 0.0053 | 0.0003 | 0.0002 | 0.0000 | 0.0001 |
| 6.14 to 6.50 | 0.0723 | 0.0547 | 0.0023 | 0.0129 | 0.0012 | 0.0007 | 0.0000 | 0.0005 |
| 6.50 to 6.86 | 0.0199 | 0.0175 | 0.0005 | 0.0007 | 0.0005 | 0.0000 | 0.0000 | 0.0007 |
| 6.86 to 7.22 | 0.0397 | 0.0346 | 0.0010 | 0.0019 | 0.0015 | 0.0001 | 0.0000 | 0.0007 |
| 7.22 to 7.58 | 0.0314 | 0.0255 | 0.0007 | 0.0042 | 0.0003 | 0.0000 | 0.0000 | 0.0006 |
| 7.58 to 7.94 | 0.0360 | 0.0290 | 0.0005 | 0.0057 | 0.0005 | 0.0000 | 0.0000 | 0.0003 |
| 7.94 to 8.31 | 0.0346 | 0.0297 | 0.0012 | 0.0019 | 0.0002 | 0.0000 | 0.0001 | 0.0016 |
| 8.31 to 8.67 | 0.0237 | 0.0207 | 0.0005 | 0.0013 | 0.0001 | 0.0000 | 0.0001 | 0.0010 |
| 8.67 to 9.03 | 0.0185 | 0.0159 | 0.0011 | 0.0006 | 0.0000 | 0.0000 | 0.0000 | 0.0008 |
| 9.03 to 9.39 | 0.0107 | 0.0042 | 0.0060 | 0.0001 | 0.0000 | 0.0000 | 0.0000 | 0.0002 |
| 9.39 to 9.75 | 0.0634 | 0.0115 | 0.0505 | 0.0004 | 0.0000 | 0.0000 | 0.0003 | 0.0006 |
| 9.75 to 10.11 | 0.0556 | 0.0018 | 0.0531 | 0.0001 | 0.0000 | 0.0000 | 0.0004 | 0.0001 |
| 10.11 to 10.47 | 0.0612 | 0.0008 | 0.0455 | 0.0000 | 0.0000 | 0.0000 | 0.0148 | 0.0001 |
| 10.47 to 10.83 | 0.0499 | 0.0004 | 0.0373 | 0.0000 | 0.0000 | 0.0000 | 0.0121 | 0.0000 |

#### Heat capacity and entropy

With x = hν/kT, a mode adds k·x²eˣ/(eˣ − 1)² to the heat capacity, k[x/(eˣ − 1) − ln(1 − e⁻ˣ)] to the entropy, and hν/2 + kT ln(1 − e⁻ˣ) to the free energy. These are averaged over the mesh, and given per atom. The mean square frequency is 20.42 THz², which corresponds to a Debye temperature of (h/k)·√(5⟨ν²⟩/3) = 280 K.

| T (K) | Free energy (meV) | Energy (meV) | Entropy (k) | Cv (k) | Cv (J/(g K)) |
| --- | --- | --- | --- | --- | --- |
| 0 | 22.45 | 22.45 | 0.0000 | 0.0000 | 0.0000 |
| 30 | 21.79 | 23.56 | 0.6845 | 0.9982 | 0.1022 |
| 40 | 21.06 | 24.56 | 1.0154 | 1.3069 | 0.1338 |
| 50 | 20.05 | 25.80 | 1.3351 | 1.5596 | 0.1597 |
| 75 | 16.37 | 29.68 | 2.0595 | 2.0072 | 0.2055 |
| 100 | 11.25 | 34.33 | 2.6784 | 2.2881 | 0.2342 |
| 125 | 4.89 | 39.47 | 3.2101 | 2.4727 | 0.2531 |
| 150 | −2.53 | 44.94 | 3.6728 | 2.5981 | 0.2660 |
| 200 | −20.08 | 56.50 | 4.4432 | 2.7488 | 0.2814 |
| 250 | −40.61 | 68.53 | 5.0662 | 2.8303 | 0.2898 |
| 300 | −63.59 | 80.84 | 5.5868 | 2.8784 | 0.2947 |
| 350 | −88.65 | 93.31 | 6.0330 | 2.9088 | 0.2978 |
| 400 | −115.50 | 105.89 | 6.4228 | 2.9292 | 0.2999 |
| 450 | −143.93 | 118.54 | 6.7687 | 2.9435 | 0.3013 |
| 500 | −173.78 | 131.25 | 7.0794 | 2.9539 | 0.3024 |
| 600 | −237.18 | 156.77 | 7.6193 | 2.9676 | 0.3038 |
| 700 | −304.86 | 182.38 | 8.0774 | 2.9760 | 0.3047 |
| 800 | −376.21 | 208.05 | 8.4752 | 2.9814 | 0.3052 |
| 900 | −450.79 | 233.76 | 8.8266 | 2.9852 | 0.3056 |
| 1000 | −528.23 | 259.50 | 9.1412 | 2.9879 | 0.3059 |

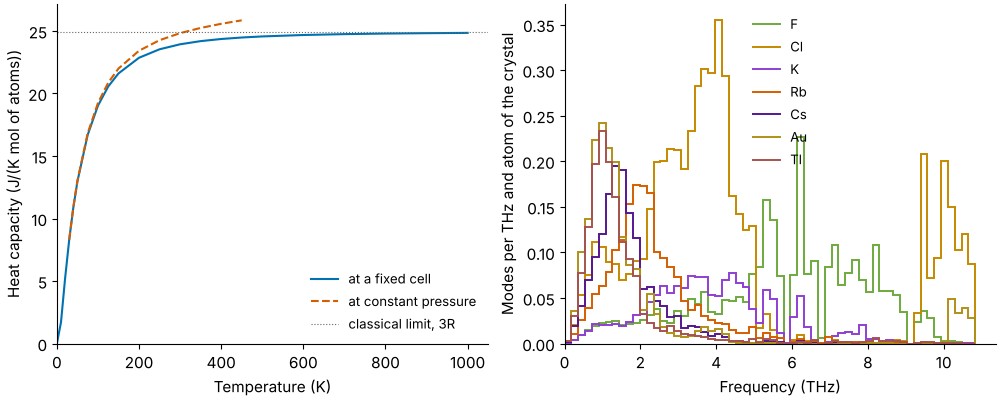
The lattice's heat capacity in S9 (left), and the density of the phonons from which it comes, divided among the elements by their shares of each mode's kinetic energy (right). The curve at constant pressure ends before the strain from warming passes 1.7% in the mean or 3% in one direction.

#### Stiffness

The cell was strained by ±0.6% in each of the six Voigt directions, with shears as engineering strains, and its atoms were relaxed each time. x, y and z are the Cartesian axes in which the conventional cell's unit vectors are a = (1.000, 0.000, 0.000), b = (0.038, 0.999, 0.000), c = (0.353, 0.452, 0.819). Stresses are in GPa, and positive in tension.

| Strain | xx | yy | zz | yz | xz | xy | Energy (meV/atom) | Largest shift (Å) |
| --- | --- | --- | --- | --- | --- | --- | --- | --- |
| +xx | 0.115 | 0.049 | 0.070 | 0.001 | 0.004 | −0.001 | 0.064 | 0.028 |
| −xx | −0.117 | −0.052 | −0.072 | −0.001 | −0.005 | 0.000 | 0.065 | 0.033 |
| +yy | 0.049 | 0.101 | 0.057 | 0.000 | 0.003 | −0.001 | 0.057 | 0.042 |
| −yy | −0.052 | −0.108 | −0.060 | −0.001 | −0.002 | −0.001 | 0.059 | 0.035 |
| +zz | 0.070 | 0.057 | 0.128 | −0.008 | 0.020 | 0.003 | 0.070 | 0.055 |
| −zz | −0.072 | −0.059 | −0.134 | 0.008 | −0.020 | −0.004 | 0.073 | 0.055 |
| +yz | 0.001 | 0.001 | −0.008 | 0.023 | 0.003 | 0.003 | 0.014 | 0.025 |
| −yz | −0.001 | −0.002 | 0.008 | −0.023 | −0.004 | −0.003 | 0.013 | 0.024 |
| +xz | 0.004 | 0.002 | 0.020 | 0.003 | 0.043 | 0.001 | 0.025 | 0.027 |
| −xz | −0.004 | −0.002 | −0.020 | −0.003 | −0.044 | −0.001 | 0.025 | 0.024 |
| +xy | −0.001 | 0.000 | 0.003 | 0.003 | 0.001 | 0.022 | 0.013 | 0.019 |
| −xy | 0.000 | −0.002 | −0.003 | −0.003 | −0.001 | −0.022 | 0.014 | 0.018 |

Each column of the stiffness is the difference between two such stresses over 0.012. So C₁₁ = (0.115 − (−0.117))/0.012 = 19.4 GPa. Making the matrix symmetric and giving it the relaxed structure's symmetry changes no entry by more than 0.1 GPa.

| C (GPa) | xx | yy | zz | yz | xz | xy |
| --- | --- | --- | --- | --- | --- | --- |
| xx | 19.4 | 8.4 | 11.8 | 0.1 | 0.7 | −0.1 |
| yy | 8.4 | 17.4 | 9.7 | 0.1 | 0.4 | 0.1 |
| zz | 11.8 | 9.7 | 21.9 | −1.3 | 3.3 | 0.5 |
| yz | 0.1 | 0.1 | −1.3 | 3.8 | 0.6 | 0.6 |
| xz | 0.7 | 0.4 | 3.3 | 0.6 | 7.3 | 0.2 |
| xy | −0.1 | 0.1 | 0.5 | 0.6 | 0.2 | 3.7 |

Its least eigenvalue is 2.8 GPa, so it resists every strain. Its inverse is the compliance S, and one over the sum of S's upper left nine entries is the static bulk modulus under even pressure, 12.6 GPa.

#### Grüneisen parameters

The force constants were calculated again in each of the twelve strained cells. A mode with eigenvector e and angular frequency ω then has γᵢ = −⟨e|∂D/∂εᵢ|e⟩/(2ω²) = −∂ln ω/∂εᵢ, where D is the dynamical matrix, and its volume parameter is the mean of γ along x, y and z. The optical modes at Γ are these. Modes within 0.005 THz share their mean. No separate long-range electric term is added to the phonons, so the splitting of longitudinal from transverse optical modes is missing at Γ and rough near it.

| Mode | THz | Mostly | γ xx | γ yy | γ zz | γ volume |
| --- | --- | --- | --- | --- | --- | --- |
| 4 | 0.40 | Au 44% | −2.98 | 5.58 | −4.58 | −0.66 |
| 5 | 0.50 | Tl 46% | 2.91 | 4.53 | 0.02 | 2.49 |
| 6 | 0.56 | Au 52% | 2.84 | 10.09 | 3.43 | 5.46 |
| 7 | 0.64 | Tl 39% | 1.27 | 0.68 | 0.07 | 0.67 |
| 8 | 0.71 | Tl 34% | 0.44 | 0.01 | 1.51 | 0.65 |
| 9 | 0.74 | Tl 29% | −0.92 | 0.40 | 0.21 | −0.10 |
| 10 | 0.75 | Tl 27% | 0.22 | −0.92 | 0.93 | 0.08 |
| 11 | 0.79 | Au 40% | 1.52 | 1.90 | 1.44 | 1.62 |
| 12 | 0.80 | Tl 37% | 0.42 | 1.33 | 1.35 | 1.03 |
| 13 | 0.83 | Au 40% | −0.16 | 0.85 | 2.92 | 1.20 |
| 14 | 0.85 | Tl 40% | 0.98 | 0.64 | 0.57 | 0.73 |
| 15 | 0.88 | Au 41% | 0.84 | 1.52 | 2.08 | 1.48 |
| 16 | 0.91 | Au 36% | 0.23 | 1.31 | 1.80 | 1.11 |
| 17 | 0.94 | Tl 29% | 0.37 | 1.77 | 0.49 | 0.88 |
| 18 | 0.95 | Au 27% | 0.30 | 1.27 | 0.74 | 0.77 |
| 19 | 0.98 | Tl 35% | 0.14 | 0.97 | 0.67 | 0.59 |
| 20 | 1.01 | Au 39% | 1.06 | 1.44 | 1.91 | 1.47 |
| 21 | 1.01 | Au 48% | 1.06 | 1.44 | 1.91 | 1.47 |
| 22 | 1.03 | Tl 41% | 0.80 | −0.03 | 2.28 | 1.02 |
| 23 | 1.04 | Cs 32% | 0.31 | 0.92 | 0.98 | 0.73 |
| 24 | 1.05 | Tl 54% | 0.78 | 0.83 | 1.01 | 0.87 |
| 25 | 1.10 | Cs 30% | 0.84 | 0.69 | 1.78 | 1.10 |
| 26 | 1.11 | Au 44% | 1.64 | 1.78 | 2.10 | 1.84 |
| 27 | 1.13 | Au 31% | 1.15 | 0.45 | 1.84 | 1.15 |
| 28 | 1.15 | Au 27% | 2.15 | 1.17 | 2.07 | 1.80 |
| 29 | 1.18 | Tl 33% | 1.80 | 1.18 | 1.53 | 1.50 |
| 30 | 1.22 | Tl 26% | 1.25 | 0.74 | 2.12 | 1.37 |
| 31 | 1.24 | Au 42% | 1.10 | 1.18 | 1.66 | 1.31 |
| 32 | 1.25 | Au 27% | 2.73 | 0.73 | 0.88 | 1.45 |
| 33 | 1.28 | Cs 34% | 1.65 | 1.24 | 2.10 | 1.66 |
| 34 | 1.32 | Au 29% | 1.72 | 1.38 | 1.67 | 1.59 |
| 35 | 1.33 | Au 31% | 0.71 | 1.36 | 0.08 | 0.72 |
| 36 | 1.36 | Au 29% | 1.30 | 1.13 | 0.66 | 1.03 |
| 37 | 1.39 | Au 25% | 1.40 | 0.55 | 1.79 | 1.25 |
| 38 | 1.41 | Au 30% | 1.42 | 0.75 | 1.50 | 1.22 |
| 39 | 1.44 | Cs 34% | 0.81 | 0.93 | 0.95 | 0.90 |
| 40 | 1.45 | Cs 27% | 1.81 | 1.13 | 0.87 | 1.27 |
| 41 | 1.46 | Cs 27% | 2.16 | 1.26 | 1.22 | 1.54 |
| 42 | 1.50 | Cs 43% | 1.72 | 1.33 | 1.56 | 1.54 |
| 43 | 1.51 | Cs 32% | 1.09 | 0.74 | 1.29 | 1.04 |
| 44 | 1.55 | Cs 29% | 1.86 | 0.77 | 1.54 | 1.39 |
| 45 | 1.57 | Cs 29% | 1.60 | 0.86 | 1.46 | 1.30 |
| 46 | 1.61 | Tl 26% | 1.31 | 0.61 | 1.05 | 0.99 |
| 47 | 1.63 | Tl 24% | 1.48 | 1.49 | 1.67 | 1.55 |
| 48 | 1.65 | Rb 27% | 1.09 | 1.27 | 1.52 | 1.29 |
| 49 | 1.73 | Cs 32% | 1.02 | 0.92 | 1.39 | 1.11 |
| 50 | 1.76 | Tl 21% | 0.80 | 1.37 | 1.25 | 1.14 |
| 51 | 1.78 | Rb 26% | 1.55 | 0.79 | 1.28 | 1.21 |
| 52 | 1.83 | Cs 30% | 0.99 | 0.77 | 1.09 | 0.95 |
| 53 | 1.85 | Rb 42% | 0.90 | 1.56 | 1.07 | 1.18 |
| 54 | 1.87 | Rb 26% | 1.15 | 0.94 | 1.43 | 1.17 |
| 55 | 1.89 | Rb 29% | 1.31 | 0.63 | 2.03 | 1.33 |
| 56 | 1.93 | Au 30% | 1.49 | 1.91 | 1.69 | 1.70 |
| 57 | 1.95 | Rb 34% | 1.13 | 1.13 | 0.95 | 1.07 |
| 58 | 1.98 | Rb 46% | 1.07 | 1.28 | 0.77 | 1.04 |
| 59 | 2.05 | Rb 34% | 1.35 | 1.11 | 1.33 | 1.26 |
| 60 | 2.06 | Rb 43% | 1.22 | 1.38 | 1.66 | 1.42 |
| 61 | 2.12 | Rb 46% | 1.52 | 1.32 | 0.87 | 1.24 |
| 62 | 2.19 | K 27% | 0.05 | 0.54 | 0.95 | 0.51 |
| 63 | 2.19 | Rb 40% | 1.38 | 1.31 | 0.84 | 1.17 |
| 64 | 2.23 | Rb 36% | 0.99 | 1.34 | 1.19 | 1.17 |
| 65 | 2.27 | Rb 34% | 1.60 | 1.18 | 1.24 | 1.34 |
| 66 | 2.29 | Rb 44% | 1.27 | 0.98 | 1.11 | 1.12 |
| 67 | 2.36 | Cl 46% | 1.73 | 1.34 | 1.94 | 1.67 |
| 68 | 2.38 | Cl 38% | 1.93 | 1.03 | 1.29 | 1.42 |
| 69 | 2.42 | Cl 35% | 1.96 | 1.08 | 0.98 | 1.34 |
| 70 | 2.43 | Cl 60% | 1.96 | 1.08 | 0.98 | 1.34 |
| 71 | 2.48 | Cl 35% | 1.30 | 0.67 | 1.13 | 1.03 |
| 72 | 2.49 | Cl 40% | 1.30 | 1.69 | 1.06 | 1.35 |
| 73 | 2.52 | Cl 37% | 1.27 | 0.56 | 1.16 | 1.00 |
| 74 | 2.56 | Cl 40% | 1.57 | 1.57 | 1.01 | 1.38 |
| 75 | 2.64 | Cl 51% | 1.68 | 1.47 | 2.58 | 1.91 |
| 76 | 2.70 | Cl 68% | 1.73 | 0.56 | 0.74 | 1.01 |
| 77 | 2.73 | Cl 37% | 1.47 | 1.32 | 1.14 | 1.31 |
| 78 | 2.77 | Cl 48% | 1.95 | 1.53 | 1.52 | 1.67 |
| 79 | 2.82 | Cl 32% | 1.05 | 1.25 | 1.63 | 1.31 |
| 80 | 2.84 | Cl 54% | 1.40 | 0.89 | 0.71 | 1.00 |
| 81 | 2.93 | Cl 43% | 1.76 | 0.82 | 1.93 | 1.50 |
| 82 | 2.97 | Cl 53% | 1.30 | 1.06 | 0.96 | 1.11 |
| 83 | 3.00 | Cl 49% | 0.92 | 1.22 | 0.87 | 1.00 |
| 84 | 3.06 | Cl 57% | 0.84 | 1.43 | 2.57 | 1.61 |
| 85 | 3.07 | Cl 49% | 1.69 | 1.28 | 1.43 | 1.47 |
| 86 | 3.10 | Cl 59% | 1.60 | 1.46 | 1.60 | 1.55 |
| 87 | 3.14 | Cl 51% | 0.55 | 0.59 | 1.35 | 0.83 |
| 88 | 3.25 | Cl 38% | 0.20 | 0.57 | 1.11 | 0.63 |
| 89 | 3.27 | Cl 56% | 0.55 | 0.85 | 0.75 | 0.72 |
| 90 | 3.31 | Cl 64% | 1.35 | 1.32 | 0.64 | 1.11 |
| 91 | 3.40 | Cl 71% | 1.10 | 1.32 | 1.29 | 1.24 |
| 92 | 3.41 | Cl 58% | 1.03 | 0.91 | 1.47 | 1.14 |
| 93 | 3.43 | Cl 60% | 0.75 | 1.19 | 0.82 | 0.92 |
| 94 | 3.49 | Cl 60% | 0.94 | 1.05 | 1.37 | 1.12 |
| 95 | 3.51 | Cl 50% | 0.87 | 0.99 | 0.96 | 0.94 |
| 96 | 3.53 | Cl 35% | 0.43 | 0.97 | 1.32 | 0.91 |
| 97 | 3.55 | Cl 63% | 1.11 | 1.45 | 1.25 | 1.27 |
| 98 | 3.60 | Cl 53% | −0.02 | 0.99 | 1.40 | 0.79 |
| 99 | 3.64 | Cl 51% | 0.91 | 0.90 | 0.91 | 0.91 |
| 100 | 3.69 | Cl 43% | 0.21 | 0.64 | 0.83 | 0.56 |
| 101 | 3.75 | Cl 82% | 0.77 | 1.62 | 0.88 | 1.09 |
| 102 | 3.76 | Cl 72% | 0.74 | 1.19 | 0.69 | 0.87 |
| 103 | 3.78 | Cl 71% | 1.02 | 1.16 | 1.07 | 1.08 |
| 104 | 3.86 | Cl 78% | 1.07 | 1.35 | 0.78 | 1.07 |
| 105 | 3.91 | Cl 55% | 0.97 | 1.01 | 1.59 | 1.19 |
| 106 | 3.94 | Cl 60% | 0.81 | 0.74 | 1.17 | 0.91 |
| 107 | 3.99 | Cl 78% | 1.17 | 0.92 | 1.55 | 1.21 |
| 108 | 4.01 | Cl 79% | 0.86 | 0.46 | 0.35 | 0.55 |
| 109 | 4.07 | Cl 61% | 1.01 | 1.11 | 1.49 | 1.20 |
| 110 | 4.10 | Cl 75% | 1.24 | 1.07 | 1.70 | 1.34 |
| 111 | 4.13 | Cl 84% | 0.72 | 0.95 | 2.25 | 1.31 |
| 112 | 4.17 | Cl 70% | 1.38 | 0.76 | 1.02 | 1.06 |
| 113 | 4.19 | Cl 75% | 1.27 | 0.83 | 1.63 | 1.24 |
| 114 | 4.25 | Cl 57% | 1.27 | 1.28 | 1.43 | 1.33 |
| 115 | 4.26 | Cl 67% | 1.01 | 0.75 | 1.52 | 1.09 |
| 116 | 4.31 | Cl 44% | 1.09 | 0.91 | 1.48 | 1.16 |
| 117 | 4.39 | Cl 57% | 1.03 | 1.58 | 0.75 | 1.12 |
| 118 | 4.41 | Cl 51% | 1.00 | 1.22 | 1.06 | 1.09 |
| 119 | 4.49 | Cl 51% | 1.02 | 1.51 | 0.48 | 1.00 |
| 120 | 4.61 | K 40% | 0.92 | 0.74 | 1.78 | 1.15 |
| 121 | 4.64 | Cl 55% | 0.75 | 0.96 | 0.75 | 0.82 |
| 122 | 4.71 | Cl 49% | 1.63 | 1.95 | 2.55 | 2.04 |
| 123 | 4.73 | Cl 41% | 0.99 | 1.13 | 2.08 | 1.40 |
| 124 | 4.86 | Cl 52% | 1.25 | 1.18 | 2.06 | 1.50 |
| 125 | 4.94 | Cl 58% | 0.61 | 1.07 | 0.72 | 0.80 |
| 126 | 4.97 | Cl 43% | 0.87 | 1.38 | 0.84 | 1.03 |
| 127 | 5.19 | F 69% | 0.93 | 1.43 | 1.71 | 1.35 |
| 128 | 5.21 | F 56% | 0.96 | 1.15 | 0.92 | 1.01 |
| 129 | 5.30 | F 69% | 0.41 | 0.62 | 1.37 | 0.80 |
| 130 | 5.33 | F 64% | 1.42 | 1.20 | 1.02 | 1.21 |
| 131 | 5.41 | F 41% | 0.49 | 0.65 | 1.27 | 0.80 |
| 132 | 5.51 | F 74% | 0.92 | 1.37 | 1.57 | 1.28 |
| 133 | 5.68 | F 76% | 0.65 | 0.86 | 0.87 | 0.79 |
| 134 | 6.06 | F 63% | −0.79 | 0.66 | −0.27 | −0.14 |
| 135 | 6.14 | F 70% | 0.38 | 0.79 | 0.88 | 0.68 |
| 136 | 6.24 | F 86% | 0.61 | 0.52 | 0.76 | 0.63 |
| 137 | 6.29 | F 74% | 1.14 | 1.16 | 0.92 | 1.07 |
| 138 | 6.36 | F 76% | 0.69 | 0.51 | 0.28 | 0.49 |
| 139 | 6.60 | F 88% | 0.61 | 0.11 | 0.66 | 0.46 |
| 140 | 6.86 | F 88% | 0.44 | 1.04 | 1.00 | 0.83 |
| 141 | 7.09 | F 88% | 0.94 | 0.61 | 0.87 | 0.81 |
| 142 | 7.20 | F 81% | 0.93 | 0.76 | 0.84 | 0.84 |
| 143 | 7.51 | F 83% | 1.04 | 1.05 | 0.66 | 0.92 |
| 144 | 7.72 | F 87% | 2.30 | 1.00 | 1.24 | 1.51 |
| 145 | 7.89 | F 70% | 0.81 | 0.68 | 1.41 | 0.97 |
| 146 | 8.05 | F 90% | −0.11 | −0.50 | 0.99 | 0.13 |
| 147 | 8.16 | F 87% | 0.79 | 0.44 | 0.69 | 0.64 |
| 148 | 8.44 | F 89% | 0.81 | 0.65 | 0.48 | 0.65 |
| 149 | 8.82 | F 86% | 0.70 | 0.76 | 0.45 | 0.64 |
| 150 | 9.36 | Cl 48% | 0.26 | 0.11 | −0.39 | −0.01 |
| 151 | 9.51 | Cl 88% | 0.29 | 0.01 | 0.19 | 0.17 |
| 152 | 9.56 | Cl 85% | −0.05 | 0.04 | −0.26 | −0.09 |
| 153 | 9.58 | Cl 81% | 0.23 | 0.08 | 0.06 | 0.12 |
| 154 | 9.79 | Cl 93% | 0.37 | 0.04 | 0.18 | 0.19 |
| 155 | 10.01 | Cl 99% | 0.28 | 0.15 | 0.21 | 0.21 |
| 156 | 10.09 | Cl 97% | 0.28 | 0.06 | 0.21 | 0.18 |
| 157 | 10.20 | Cl 75% | 0.02 | −0.16 | 0.46 | 0.11 |
| 158 | 10.27 | Cl 74% | −0.08 | 0.04 | −0.02 | −0.02 |
| 159 | 10.32 | Cl 75% | 0.35 | 0.08 | 0.29 | 0.24 |
| 160 | 10.44 | Cl 76% | 0.38 | 0.08 | 0.24 | 0.23 |
| 161 | 10.60 | Cl 74% | 0.24 | 0.16 | 0.21 | 0.21 |
| 162 | 10.78 | Cl 76% | 0.31 | 0.09 | 0.25 | 0.22 |

Over the whole mesh, with the branches numbered by frequency at each wave vector:

| Branch | Range (THz) | Mean γ | Its standard deviation | Heat capacity at 300 K (k) | Mostly |
| --- | --- | --- | --- | --- | --- |
| 1 | 0.09 to 0.40 | −0.74 | 1.52 | 0.986 | Au 29% |
| 2 | 0.10 to 0.46 | 0.26 | 1.28 | 0.993 | Au 30% |
| 3 | 0.18 to 0.51 | 1.00 | 1.36 | 1.000 | Au 30% |
| 4 | 0.40 to 0.56 | 1.45 | 1.19 | 0.999 | Au 34% |
| 5 | 0.49 to 0.60 | 1.19 | 1.05 | 0.999 | Au 32% |
| 6 | 0.55 to 0.62 | 1.29 | 1.23 | 0.999 | Au 32% |
| 7 | 0.60 to 0.66 | 0.85 | 0.68 | 0.999 | Tl 29% |
| 8 | 0.63 to 0.71 | 0.95 | 0.61 | 0.999 | Tl 28% |
| 9 | 0.65 to 0.74 | 1.06 | 0.41 | 0.999 | Au 28% |
| 10 | 0.69 to 0.76 | 1.04 | 0.44 | 0.999 | Au 30% |
| 11 | 0.72 to 0.80 | 1.08 | 0.42 | 0.999 | Au 32% |
| 12 | 0.76 to 0.81 | 1.18 | 0.32 | 0.999 | Au 31% |
| 13 | 0.79 to 0.84 | 1.21 | 0.36 | 0.999 | Au 31% |
| 14 | 0.82 to 0.86 | 1.18 | 0.34 | 0.998 | Au 31% |
| 15 | 0.84 to 0.89 | 1.29 | 0.29 | 0.998 | Au 31% |
| 16 | 0.87 to 0.92 | 1.23 | 0.29 | 0.998 | Au 31% |
| 17 | 0.89 to 0.94 | 1.18 | 0.28 | 0.998 | Au 32% |
| 18 | 0.91 to 0.96 | 1.16 | 0.27 | 0.998 | Au 30% |
| 19 | 0.93 to 0.99 | 1.15 | 0.29 | 0.998 | Tl 30% |
| 20 | 0.95 to 1.01 | 1.16 | 0.25 | 0.998 | Tl 32% |
| 21 | 0.98 to 1.03 | 1.14 | 0.26 | 0.998 | Au 30% |
| 22 | 1.00 to 1.05 | 1.17 | 0.27 | 0.998 | Au 31% |
| 23 | 1.02 to 1.08 | 1.15 | 0.28 | 0.998 | Au 30% |
| 24 | 1.05 to 1.09 | 1.18 | 0.27 | 0.998 | Au 28% |
| 25 | 1.07 to 1.12 | 1.13 | 0.24 | 0.997 | Tl 28% |
| 26 | 1.10 to 1.14 | 1.24 | 0.26 | 0.997 | Au 28% |
| 27 | 1.12 to 1.16 | 1.35 | 0.23 | 0.997 | Au 28% |
| 28 | 1.14 to 1.19 | 1.38 | 0.23 | 0.997 | Tl 28% |
| 29 | 1.16 to 1.21 | 1.43 | 0.24 | 0.997 | Au 29% |
| 30 | 1.19 to 1.23 | 1.37 | 0.21 | 0.997 | Au 27% |
| 31 | 1.21 to 1.26 | 1.31 | 0.18 | 0.997 | Au 27% |
| 32 | 1.24 to 1.29 | 1.34 | 0.19 | 0.997 | Au 27% |
| 33 | 1.26 to 1.30 | 1.32 | 0.19 | 0.996 | Au 25% |
| 34 | 1.29 to 1.33 | 1.25 | 0.16 | 0.996 | Au 27% |
| 35 | 1.31 to 1.35 | 1.18 | 0.17 | 0.996 | Au 25% |
| 36 | 1.34 to 1.37 | 1.19 | 0.17 | 0.996 | Au 26% |
| 37 | 1.35 to 1.40 | 1.27 | 0.16 | 0.996 | Au 28% |
| 38 | 1.37 to 1.42 | 1.29 | 0.17 | 0.996 | Cs 26% |
| 39 | 1.40 to 1.45 | 1.29 | 0.17 | 0.996 | Cs 25% |
| 40 | 1.42 to 1.48 | 1.29 | 0.14 | 0.996 | Cs 28% |
| 41 | 1.45 to 1.50 | 1.33 | 0.17 | 0.995 | Cs 30% |
| 42 | 1.48 to 1.52 | 1.28 | 0.20 | 0.995 | Cs 31% |
| 43 | 1.51 to 1.56 | 1.27 | 0.16 | 0.995 | Cs 30% |
| 44 | 1.53 to 1.59 | 1.26 | 0.19 | 0.995 | Cs 31% |
| 45 | 1.55 to 1.62 | 1.29 | 0.16 | 0.995 | Cs 29% |
| 46 | 1.58 to 1.64 | 1.23 | 0.18 | 0.994 | Cs 25% |
| 47 | 1.62 to 1.68 | 1.15 | 0.16 | 0.994 | Cs 26% |
| 48 | 1.64 to 1.71 | 1.16 | 0.20 | 0.994 | Cs 26% |
| 49 | 1.70 to 1.74 | 1.15 | 0.15 | 0.994 | Cs 25% |
| 50 | 1.73 to 1.77 | 1.19 | 0.15 | 0.994 | Rb 29% |
| 51 | 1.75 to 1.81 | 1.17 | 0.15 | 0.993 | Rb 27% |
| 52 | 1.79 to 1.83 | 1.18 | 0.16 | 0.993 | Rb 30% |
| 53 | 1.81 to 1.86 | 1.27 | 0.16 | 0.993 | Rb 31% |
| 54 | 1.84 to 1.89 | 1.29 | 0.17 | 0.993 | Rb 30% |
| 55 | 1.85 to 1.92 | 1.25 | 0.18 | 0.992 | Rb 29% |
| 56 | 1.90 to 1.96 | 1.30 | 0.19 | 0.992 | Rb 27% |
| 57 | 1.94 to 2.00 | 1.27 | 0.13 | 0.992 | Rb 30% |
| 58 | 1.97 to 2.03 | 1.23 | 0.13 | 0.992 | Rb 33% |
| 59 | 2.00 to 2.07 | 1.16 | 0.11 | 0.991 | Rb 39% |
| 60 | 2.05 to 2.11 | 1.09 | 0.15 | 0.991 | Rb 41% |
| 61 | 2.10 to 2.15 | 1.12 | 0.14 | 0.990 | Rb 39% |
| 62 | 2.13 to 2.20 | 1.15 | 0.18 | 0.990 | Rb 37% |
| 63 | 2.16 to 2.22 | 1.26 | 0.17 | 0.990 | Rb 37% |
| 64 | 2.20 to 2.26 | 1.27 | 0.17 | 0.989 | Rb 32% |
| 65 | 2.26 to 2.31 | 1.45 | 0.20 | 0.989 | Cl 32% |
| 66 | 2.29 to 2.34 | 1.47 | 0.19 | 0.989 | Cl 30% |
| 67 | 2.32 to 2.37 | 1.45 | 0.20 | 0.988 | Cl 30% |
| 68 | 2.35 to 2.41 | 1.39 | 0.18 | 0.988 | Cl 36% |
| 69 | 2.39 to 2.44 | 1.34 | 0.18 | 0.988 | Cl 36% |
| 70 | 2.43 to 2.49 | 1.26 | 0.16 | 0.987 | Cl 46% |
| 71 | 2.47 to 2.51 | 1.19 | 0.13 | 0.987 | Cl 45% |
| 72 | 2.50 to 2.56 | 1.21 | 0.14 | 0.986 | Cl 43% |
| 73 | 2.52 to 2.60 | 1.26 | 0.18 | 0.986 | Cl 38% |
| 74 | 2.57 to 2.63 | 1.35 | 0.17 | 0.986 | Cl 43% |
| 75 | 2.61 to 2.68 | 1.35 | 0.17 | 0.985 | Cl 46% |
| 76 | 2.65 to 2.72 | 1.44 | 0.19 | 0.985 | Cl 51% |
| 77 | 2.69 to 2.76 | 1.27 | 0.18 | 0.984 | Cl 52% |
| 78 | 2.73 to 2.80 | 1.28 | 0.12 | 0.984 | Cl 50% |
| 79 | 2.77 to 2.86 | 1.19 | 0.16 | 0.983 | Cl 48% |
| 80 | 2.82 to 2.89 | 1.20 | 0.13 | 0.983 | Cl 47% |
| 81 | 2.86 to 2.94 | 1.19 | 0.12 | 0.982 | Cl 45% |
| 82 | 2.91 to 2.99 | 1.23 | 0.11 | 0.982 | Cl 45% |
| 83 | 2.96 to 3.03 | 1.48 | 0.27 | 0.981 | Cl 52% |
| 84 | 3.02 to 3.07 | 1.26 | 0.22 | 0.981 | Cl 51% |
| 85 | 3.05 to 3.10 | 1.32 | 0.22 | 0.980 | Cl 53% |
| 86 | 3.11 to 3.15 | 1.22 | 0.16 | 0.979 | Cl 55% |
| 87 | 3.13 to 3.19 | 1.13 | 0.18 | 0.979 | Cl 52% |
| 88 | 3.18 to 3.26 | 1.01 | 0.16 | 0.978 | Cl 51% |
| 89 | 3.25 to 3.32 | 1.06 | 0.19 | 0.977 | Cl 58% |
| 90 | 3.27 to 3.38 | 0.94 | 0.16 | 0.977 | Cl 54% |
| 91 | 3.35 to 3.40 | 1.13 | 0.13 | 0.976 | Cl 52% |
| 92 | 3.38 to 3.44 | 1.08 | 0.14 | 0.976 | Cl 52% |
| 93 | 3.42 to 3.46 | 0.97 | 0.15 | 0.975 | Cl 58% |
| 94 | 3.45 to 3.49 | 0.91 | 0.17 | 0.975 | Cl 61% |
| 95 | 3.48 to 3.53 | 1.06 | 0.18 | 0.974 | Cl 60% |
| 96 | 3.52 to 3.56 | 1.15 | 0.17 | 0.974 | Cl 60% |
| 97 | 3.55 to 3.63 | 0.89 | 0.16 | 0.973 | Cl 53% |
| 98 | 3.60 to 3.66 | 0.85 | 0.15 | 0.972 | Cl 54% |
| 99 | 3.64 to 3.70 | 0.90 | 0.14 | 0.972 | Cl 57% |
| 100 | 3.67 to 3.74 | 0.97 | 0.13 | 0.971 | Cl 63% |
| 101 | 3.72 to 3.79 | 0.92 | 0.10 | 0.971 | Cl 63% |
| 102 | 3.76 to 3.81 | 1.00 | 0.10 | 0.970 | Cl 68% |
| 103 | 3.79 to 3.87 | 0.97 | 0.06 | 0.969 | Cl 70% |
| 104 | 3.84 to 3.90 | 1.02 | 0.08 | 0.969 | Cl 70% |
| 105 | 3.90 to 3.94 | 1.13 | 0.10 | 0.968 | Cl 65% |
| 106 | 3.93 to 3.99 | 0.94 | 0.10 | 0.967 | Cl 67% |
| 107 | 3.95 to 4.02 | 0.97 | 0.18 | 0.967 | Cl 74% |
| 108 | 4.00 to 4.04 | 0.90 | 0.22 | 0.966 | Cl 75% |
| 109 | 4.04 to 4.11 | 1.16 | 0.10 | 0.965 | Cl 63% |
| 110 | 4.10 to 4.14 | 1.28 | 0.09 | 0.965 | Cl 74% |
| 111 | 4.12 to 4.17 | 1.29 | 0.09 | 0.964 | Cl 75% |
| 112 | 4.16 to 4.19 | 1.16 | 0.07 | 0.964 | Cl 70% |
| 113 | 4.18 to 4.22 | 1.21 | 0.06 | 0.963 | Cl 68% |
| 114 | 4.23 to 4.27 | 1.14 | 0.07 | 0.962 | Cl 61% |
| 115 | 4.26 to 4.33 | 1.12 | 0.08 | 0.962 | Cl 61% |
| 116 | 4.31 to 4.37 | 1.10 | 0.08 | 0.961 | Cl 53% |
| 117 | 4.35 to 4.44 | 1.12 | 0.09 | 0.960 | Cl 56% |
| 118 | 4.42 to 4.49 | 1.05 | 0.11 | 0.959 | Cl 50% |
| 119 | 4.49 to 4.57 | 1.02 | 0.09 | 0.957 | Cl 51% |
| 120 | 4.57 to 4.63 | 1.01 | 0.13 | 0.956 | Cl 52% |
| 121 | 4.63 to 4.70 | 1.10 | 0.12 | 0.955 | Cl 50% |
| 122 | 4.70 to 4.76 | 1.90 | 0.31 | 0.954 | Cl 51% |
| 123 | 4.74 to 4.84 | 1.52 | 0.27 | 0.953 | Cl 51% |
| 124 | 4.85 to 4.90 | 1.27 | 0.15 | 0.951 | Cl 46% |
| 125 | 4.91 to 4.96 | 1.03 | 0.14 | 0.950 | Cl 46% |
| 126 | 4.96 to 5.00 | 0.88 | 0.10 | 0.949 | Cl 52% |
| 127 | 5.16 to 5.20 | 1.22 | 0.06 | 0.945 | F 64% |
| 128 | 5.22 to 5.28 | 1.25 | 0.16 | 0.943 | F 62% |
| 129 | 5.28 to 5.34 | 0.99 | 0.18 | 0.942 | F 64% |
| 130 | 5.34 to 5.44 | 0.86 | 0.20 | 0.940 | F 50% |
| 131 | 5.41 to 5.51 | 0.80 | 0.17 | 0.939 | F 57% |
| 132 | 5.50 to 5.59 | 1.19 | 0.13 | 0.937 | F 71% |
| 133 | 5.68 to 5.78 | 0.84 | 0.04 | 0.933 | F 74% |
| 134 | 6.06 to 6.16 | 0.16 | 0.28 | 0.924 | F 67% |
| 135 | 6.11 to 6.19 | 0.49 | 0.18 | 0.923 | F 69% |
| 136 | 6.19 to 6.29 | 0.57 | 0.17 | 0.921 | F 83% |
| 137 | 6.28 to 6.31 | 0.93 | 0.12 | 0.920 | F 75% |
| 138 | 6.37 to 6.50 | 0.57 | 0.05 | 0.916 | F 75% |
| 139 | 6.56 to 6.64 | 0.54 | 0.04 | 0.912 | F 88% |
| 140 | 6.85 to 6.95 | 0.83 | 0.02 | 0.905 | F 88% |
| 141 | 7.09 to 7.18 | 0.80 | 0.02 | 0.898 | F 88% |
| 142 | 7.21 to 7.32 | 0.82 | 0.02 | 0.895 | F 80% |
| 143 | 7.49 to 7.61 | 0.96 | 0.06 | 0.887 | F 82% |
| 144 | 7.71 to 7.78 | 1.47 | 0.09 | 0.882 | F 86% |
| 145 | 7.87 to 7.98 | 0.86 | 0.09 | 0.877 | F 74% |
| 146 | 8.06 to 8.22 | 0.37 | 0.18 | 0.870 | F 87% |
| 147 | 8.16 to 8.37 | 0.49 | 0.09 | 0.866 | F 87% |
| 148 | 8.44 to 8.64 | 0.67 | 0.07 | 0.859 | F 88% |
| 149 | 8.81 to 8.89 | 0.58 | 0.04 | 0.849 | F 86% |
| 150 | 9.36 to 9.43 | 0.01 | 0.01 | 0.831 | Cl 61% |
| 151 | 9.49 to 9.52 | 0.15 | 0.01 | 0.828 | Cl 87% |
| 152 | 9.54 to 9.57 | −0.05 | 0.04 | 0.826 | Cl 87% |
| 153 | 9.59 to 9.67 | 0.09 | 0.03 | 0.824 | Cl 70% |
| 154 | 9.78 to 9.81 | 0.20 | 0.01 | 0.819 | Cl 92% |
| 155 | 10.01 to 10.02 | 0.20 | 0.00 | 0.811 | Cl 98% |
| 156 | 10.08 to 10.10 | 0.19 | 0.00 | 0.809 | Cl 96% |
| 157 | 10.19 to 10.23 | 0.11 | 0.01 | 0.805 | Cl 75% |
| 158 | 10.27 to 10.29 | 0.04 | 0.04 | 0.802 | Cl 74% |
| 159 | 10.32 to 10.39 | 0.19 | 0.04 | 0.800 | Cl 74% |
| 160 | 10.45 to 10.52 | 0.23 | 0.00 | 0.795 | Cl 76% |
| 161 | 10.60 to 10.71 | 0.21 | 0.00 | 0.790 | Cl 74% |
| 162 | 10.79 to 10.83 | 0.22 | 0.00 | 0.784 | Cl 75% |

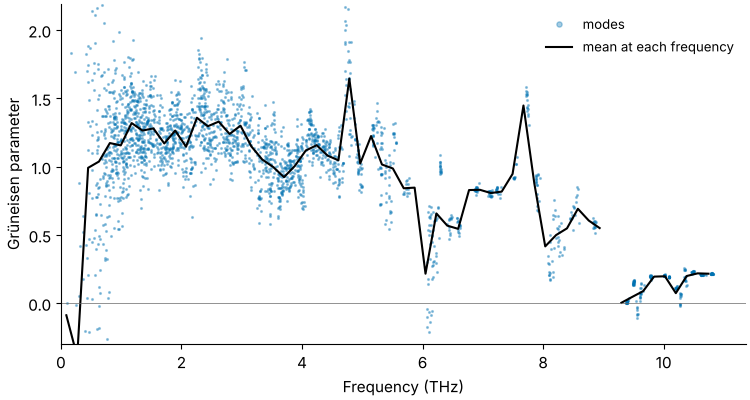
The volume Grüneisen parameters of 2,500 modes of S9 picked at random from the mesh, of which 30 lie outside the plot. A positive one softens as the crystal swells. Modes with a negative one hold 2.1% of the heat capacity at 300 K.

#### Expansion to first order

Warming at a fixed cell builds up a thermal pressure, positive in compression, whose slope with temperature is Σ c·γᵢ/V over the modes, where c is a mode's heat capacity. Letting the cell yield turns that into α = S·Σ c·γ/V. At 300 K, Cv = 2.8784 k per atom and V = 28.917 Å³ per atom, so Cv/V = 1.3743 MPa/K.

| Direction | γ, weighted by heat capacity | Thermal pressure's slope (MPa/K) | α (10⁻⁶/K) |
| --- | --- | --- | --- |
| xx | 0.963 | 1.323 | 29.51 |
| yy | 1.054 | 1.449 | 55.93 |
| zz | 1.123 | 1.543 | 22.76 |
| yz | −0.108 | −0.149 | −41.81 |
| xz | 0.208 | 0.286 | 25.82 |
| xy | 0.058 | 0.080 | 23.05 |

The first three add up to a volume coefficient of 108.2×10⁻⁶/K, and the shears are engineering strains. The tensor's principal values are 2.3, 39.1, 66.7×10⁻⁶/K. Zero-point motion alone swells the static cell by 0.78% in volume. The heat capacity at constant pressure adds T·V·α·C·α, which is 0.1072 k per atom at 300 K.

| T (K) | γ = αBV/Cv | α along a (10⁻⁶/K) | along b | along c | α volume | Volume over the static one (%) | Cp (J/(K mol of atoms)) |
| --- | --- | --- | --- | --- | --- | --- | --- |
| 30 | 1.093 | 9.78 | 29.48 | 6.58 | 41.27 | 0.832 | 8.315 |
| 40 | 1.101 | 14.04 | 34.76 | 10.00 | 54.43 | 0.880 | 10.900 |
| 50 | 1.100 | 17.11 | 39.03 | 12.85 | 64.88 | 0.940 | 13.025 |
| 75 | 1.082 | 21.79 | 46.23 | 17.87 | 82.17 | 1.126 | 16.821 |
| 100 | 1.061 | 24.41 | 50.23 | 20.80 | 91.79 | 1.345 | 19.241 |
| 125 | 1.042 | 26.05 | 52.55 | 22.58 | 97.47 | 1.582 | 20.863 |
| 150 | 1.028 | 27.14 | 53.98 | 23.71 | 101.04 | 1.830 | 21.993 |
| 200 | 1.010 | 28.42 | 55.54 | 24.99 | 105.02 | 2.347 | 23.416 |
| 250 | 1.000 | 29.11 | 56.31 | 25.65 | 107.05 | 2.877 | 24.260 |
| 300 | 0.994 | 29.51 | 56.75 | 26.03 | 108.20 | 3.416 | 24.824 |
| 350 | 0.990 | 29.76 | 57.02 | 26.27 | 108.92 | 3.959 | 25.239 |
| 400 | 0.987 | 29.93 | 57.20 | 26.42 | 109.39 | 4.505 | 25.569 |
| 450 | 0.986 | 30.05 | 57.32 | 26.53 | 109.72 | 5.052 | 25.847 |

Under 30 K the mesh is too coarse for the few modes that count. By 500 K the strain from warming has passed 1.7% in the mean or 3% in one direction, and a theory of first order gives no value.

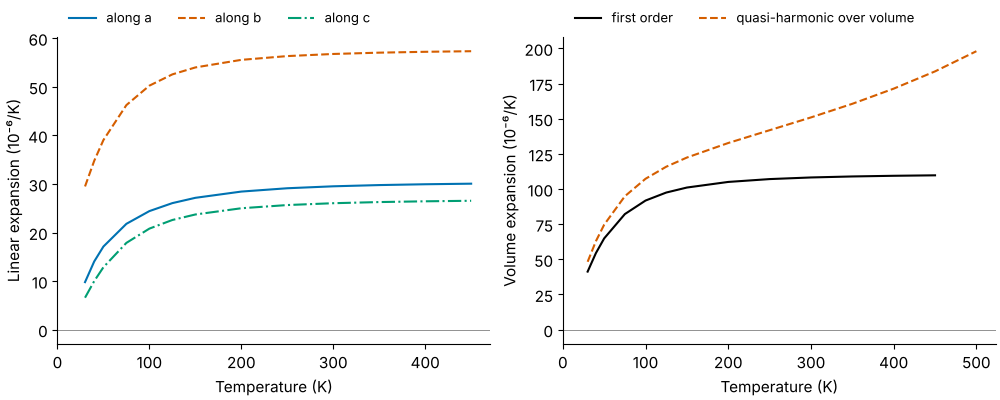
The coefficients of thermal expansion of S9, along the conventional cell's axes to first order (left) and of its volume (right). The first-order curves end before the strain from warming passes 1.7% in the mean or 3% in one direction. The quasi-harmonic curve ends where its least free energy leaves the volumes in the fit, or at 1,000 K.

#### The quasi-harmonic approximation over volume

At each of these volumes the cell's shape and the atoms were relaxed in the static potential, and the phonons were calculated again. Energies are in meV per atom, the static one being measured from the static minimum.

| Change (%) | Volume (Å³/atom) | Static energy | Static pressure (GPa) | Lowest mode (THz) | Mean (THz) | Phonons' free energy at 0 K | 300 K | 600 K | 900 K | In the fit |
| --- | --- | --- | --- | --- | --- | --- | --- | --- | --- | --- |
| −3.5 | 27.905 | 1.52 | 0.499 | 0.08 | 3.724 | 23.10 | −60.77 | −231.64 | −442.51 | yes |
| −2.0 | 28.339 | 0.48 | 0.272 | 0.09 | 3.679 | 22.82 | −61.88 | −233.83 | −445.78 | yes |
| −1.0 | 28.628 | 0.12 | 0.131 | 0.09 | 3.648 | 22.63 | −62.72 | −235.47 | −448.25 | yes |
| 0.0 | 28.917 | 0.00 | 0.000 | 0.08 | 3.618 | 22.45 | −63.57 | −237.13 | −450.72 | yes |
| 1.0 | 29.206 | 0.11 | −0.122 | 0.08 | 3.590 | 22.27 | −64.36 | −238.68 | −453.04 | yes |
| 2.0 | 29.496 | 0.43 | −0.234 | 0.08 | 3.561 | 22.09 | −65.21 | −240.37 | −455.56 | yes |
| 3.5 | 29.929 | 1.27 | −0.386 | 0.09 | 3.521 | 21.84 | −66.36 | −242.62 | −458.94 | yes |
| 5.0 | 30.363 | 2.50 | −0.518 | 0.07 | 3.481 | 21.60 | −67.60 | −245.05 | −462.57 | yes |
| 7.0 | 30.941 | 4.68 | −0.684 | 0.07 | 3.428 | 21.27 | −69.29 | −248.39 | −467.55 | yes |
| 9.5 | 31.664 | 8.17 | −0.857 | 0.07 | 3.370 | 20.90 | −71.26 | −252.27 | −473.36 | yes |

The static energy is fitted by a third-order Birch–Murnaghan curve, which gives the calculated pressures within 0.01 GPa, and the phonons' free energy by a parabola, which misses it at 300 K by at most 0.052 meV per atom. Their sum F is least at the equilibrium volume. There B = V·∂²F/∂V², α = (∂s/∂V)/B with s the entropy, and Cp = Cv + T·V·B·α².

| T (K) | Volume (Å³/atom) | B (GPa) | α volume (10⁻⁶/K) | The same to first order | Cp (J/(K mol of atoms)) |
| --- | --- | --- | --- | --- | --- |
| 0 | 29.1541 | 12.1 | 0.0 | 0.0 | 0.000 |
| 50 | 29.2086 | 11.9 | 74.6 | 64.9 | 13.128 |
| 75 | 29.2716 | 11.7 | 94.8 | 82.2 | 16.929 |
| 100 | 29.3458 | 11.5 | 107.3 | 91.8 | 19.351 |
| 125 | 29.4285 | 11.2 | 115.8 | 97.5 | 20.978 |
| 150 | 29.5159 | 11.0 | 122.4 | 101.0 | 22.118 |
| 200 | 29.7048 | 10.5 | 132.7 | 105.0 | 23.581 |
| 250 | 29.9097 | 10.0 | 141.8 | 107.0 | 24.494 |
| 300 | 30.1296 | 9.5 | 150.9 | 108.2 | 25.160 |
| 350 | 30.3645 | 9.0 | 160.6 | 108.9 | 25.715 |
| 400 | 30.6174 | 8.5 | 171.3 | 109.4 | 26.232 |
| 450 | 30.8899 | 8.0 | 183.6 | 109.7 | 26.754 |
| 500 | 31.1859 | 7.4 | 198.0 | none | 27.317 |

By 600 K the least free energy has left the volumes in the fit, and no value is given.

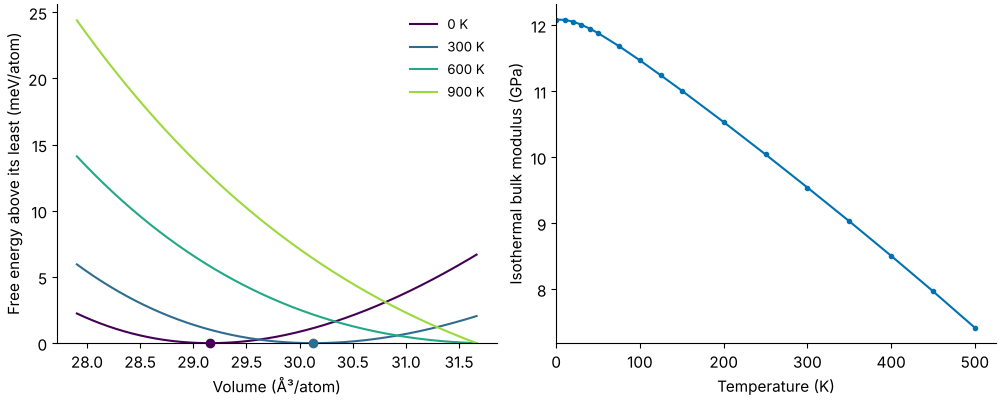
The fitted quasi-harmonic free energy of S9 against volume, each curve measured from its own lowest value, with a dot on each minimum that lies inside the range (left). The bulk modulus is the curvature at the minimum (right).

#### Error bars

The first-order calculation was repeated with a supercell of 702 atoms, a mesh of 4×4×6 and strains of ±1.0%. Its lowest mode is 0.12 THz. At 300 K the two runs give the following.

| Run | α along a (10⁻⁶/K) | along b | along c | α volume | γ = αBV/Cv | Static B (GPa) | Cp (J/(K mol of atoms)) | Entropy (J/(K mol of atoms)) |
| --- | --- | --- | --- | --- | --- | --- | --- | --- |
| Main | 29.51 | 56.75 | 26.03 | 108.20 | 0.99 | 12.62 | 24.82 | 46.45 |
| Repeated | 33.37 | 53.11 | 38.28 | 111.47 | 1.02 | 12.63 | 24.85 | 46.48 |

The fit over volume was repeated without an outer volume.

| Fit | B (GPa) | α volume (10⁻⁶/K) |
| --- | --- | --- |
| All volumes | 9.54 | 150.89 |
| Without the smallest | 9.67 | 149.07 |
| Without the largest | 9.24 | 157.42 |

| Value | Source | Arithmetic | Change |
| --- | --- | --- | --- |
| Volume expansion, first order (10⁻⁶/K) | supercell, mesh and strain | 111.47 − 108.20 | 3.27 |
| Volume expansion, first order (10⁻⁶/K) | the two theories | 150.89 − 108.20 | 42.69 |
| Volume expansion, quasi-harmonic over volume (10⁻⁶/K) | the two theories | 108.20 − 150.89 | −42.69 |
| Volume expansion, quasi-harmonic over volume (10⁻⁶/K) | the fit's range | 157.42 − 150.89 | 6.53 |
| Grüneisen parameter, αBV/Cv | supercell, mesh and strain | 1.02 − 0.99 | 0.03 |
| Grüneisen parameter, αBV/Cv | the two theories | 42.69 × 0.0092, which is BV/Cv in 10⁶ K | 0.39 |
| Cp (J/(K mol of atoms)) | supercell, mesh and strain | 24.85 − 24.82 | 0.03 |
| Cp (J/(K mol of atoms)) | the expansion's bar | 2 × 42.82/108.20 × 0.89, which is Cp − Cv | 0.70 |
| Vibrational entropy (J/(K mol of atoms)) | supercell, mesh and strain | 46.48 − 46.45 | 0.03 |
| Static bulk modulus (GPa) | supercell, mesh and strain | 12.63 − 12.62 | 0.01 |
| Bulk modulus, quasi-harmonic over volume (GPa) | the fit's range | 9.24 − 9.54 | −0.30 |

A value's bar is the root of the sum of the squares of its changes, and at least one in the last place that is printed.

### The polymorph's values

| At 300 K | Value | Error bar | The bar covers |
| --- | --- | --- | --- |
| Volume expansion, first order (10⁻⁶/K) | 108.2 | ±42.8 | supercell, mesh and strain; the two theories |
| Volume expansion, quasi-harmonic over volume (10⁻⁶/K) | 150.9 | ±43.2 | the two theories; the fit's range |
| Grüneisen parameter, αBV/Cv | 0.99 | ±0.39 | supercell, mesh and strain; the two theories |
| Cp (J/(K mol of atoms)) | 24.82 | ±0.70 | supercell, mesh and strain; the expansion's bar |
| Vibrational entropy (J/(K mol of atoms)) | 46.45 | ±0.03 | supercell, mesh and strain |
| Static bulk modulus (GPa) | 12.6 | ±0.1 | supercell, mesh and strain |
| Bulk modulus, quasi-harmonic over volume (GPa) | 9.5 | ±0.3 | the fit's range |
| Cp (J/(g K)) | 0.306 | ±0.009 | supercell, mesh and strain; the expansion's bar |
| Debye temperature of the hot limit, from the mean square frequency (K) | 280 | not calculated | nothing |

The linear expansion of S9 at 300 K, to first order and in 10⁻⁶/K, is:

| Run | Along a | Along b | Along c | Least principal value | Middle | Greatest |
| --- | --- | --- | --- | --- | --- | --- |
| Main | 29.5 | 56.8 | 26.0 | 2.3 | 39.1 | 66.7 |
| Repeated with other settings | 33.4 | 53.1 | 38.3 | 11.6 | 32.5 | 67.3 |

As a test, six supercells were drawn from the harmonic phonons' own distribution of displacements, with zero-point motion. This is the rms force that the harmonic constants miss in them, as a share of the whole, at the first of 100, 300 and 600 K where it passes 40%. The test's supercell is smaller than the phonons', and has harmonic constants of its own. A large share need not shift an element's mean frequency much.

| T (K) | All atoms of S9 | F | Cl | K | Rb | Cs | Au | Tl |
| --- | --- | --- | --- | --- | --- | --- | --- | --- |
| 300 | 53% | 69% | 44% | 39% | 70% | 47% | 31% | 65% |

No bar covers anharmonicity beyond the quasi-harmonic level or the functional's error. In S9 53% of the rms force at 300 K isn't harmonic, so its values at that temperature and above are rough. No separate long-range electric term is added to the phonons, so the splitting of longitudinal from transverse optical modes is missing at Γ and rough near it. Values above room temperature assume that the phase survives.

## Local structure and the atoms' vibrations of polymorph S9

The phonons here are calculated in the learned interatomic potential that was used for the structure search.

Total scattering and X-ray absorption fine structure see distances between atoms, blurred by vibration. Neighbours tend to move together, so the blur is less than their separate motions would give. For two atoms joined by the unit vector d, the mean square relative displacement is σ² = d·U₁·d + d·U₂·d − 2⟨(d·u₁)(d·u₂)⟩, where U is an atom's own mean square displacement and the last term is summed over all the phonons with their phases.

### Polymorph S9

The phonons are the learned potential's, from a supercell of 1620 atoms and a mesh of 6×6×8 wave vectors. Distances are those of its static structure, with no thermal expansion.

#### Near contacts

Each row is a set of contacts that symmetry makes equal, in the first shell of its two elements. Two elements are listed if their shortest distance is within 1.25 times the larger of their nearest-neighbour distances. A shell ends at the widest gap in their distances that begins within 1.35 times the shortest. σ² is in Å². The last column is the share of the two atoms' separate motion at 300 K that their moving together removes.

| Pair | Length (Å) | In the primitive cell | σ² at 20 K | σ² at 100 K | σ² at 200 K | σ² at 300 K | σ² at 450 K | σ² at 600 K | Correlation |
| --- | --- | --- | --- | --- | --- | --- | --- | --- | --- |
| K–F | 2.498 | 1 | 0.0054 | 0.0061 | 0.0085 | 0.0116 | 0.0166 | 0.0217 | 82% |
| K–F | 2.499 | 1 | 0.0055 | 0.0060 | 0.0083 | 0.0112 | 0.0160 | 0.0209 | 81% |
| K–F | 2.509 | 1 | 0.0055 | 0.0063 | 0.0088 | 0.0120 | 0.0171 | 0.0224 | 86% |
| K–F | 2.529 | 1 | 0.0061 | 0.0068 | 0.0097 | 0.0133 | 0.0191 | 0.0251 | 80% |
| K–F | 2.534 | 1 | 0.0059 | 0.0066 | 0.0094 | 0.0129 | 0.0185 | 0.0242 | 79% |
| K–F | 2.538 | 1 | 0.0056 | 0.0064 | 0.0091 | 0.0125 | 0.0179 | 0.0234 | 75% |
| K–F | 2.547 | 1 | 0.0060 | 0.0072 | 0.0107 | 0.0148 | 0.0213 | 0.0280 | 76% |
| K–F | 2.550 | 1 | 0.0068 | 0.0081 | 0.0121 | 0.0169 | 0.0245 | 0.0323 | 87% |
| K–F | 2.569 | 1 | 0.0069 | 0.0083 | 0.0125 | 0.0174 | 0.0253 | 0.0333 | 79% |
| K–F | 2.596 | 1 | 0.0064 | 0.0080 | 0.0120 | 0.0168 | 0.0244 | 0.0321 | 67% |
| K–F | 2.657 | 1 | 0.0079 | 0.0105 | 0.0169 | 0.0241 | 0.0353 | 0.0466 | 71% |
| K–F | 2.681 | 1 | 0.0083 | 0.0112 | 0.0182 | 0.0260 | 0.0381 | 0.0504 | 67% |
| K–F | 2.741 | 1 | 0.0092 | 0.0135 | 0.0228 | 0.0330 | 0.0486 | 0.0644 | 56% |
| Rb–F | 2.618 | 1 | 0.0051 | 0.0059 | 0.0086 | 0.0119 | 0.0171 | 0.0225 | 84% |
| Rb–F | 2.648 | 1 | 0.0051 | 0.0062 | 0.0092 | 0.0128 | 0.0185 | 0.0243 | 79% |
| Rb–F | 2.674 | 1 | 0.0056 | 0.0069 | 0.0105 | 0.0147 | 0.0214 | 0.0281 | 79% |
| Rb–F | 2.682 | 1 | 0.0061 | 0.0075 | 0.0115 | 0.0162 | 0.0236 | 0.0311 | 78% |
| Rb–F | 2.683 | 1 | 0.0059 | 0.0074 | 0.0114 | 0.0161 | 0.0234 | 0.0309 | 78% |
| Rb–F | 2.703 | 1 | 0.0059 | 0.0074 | 0.0116 | 0.0163 | 0.0237 | 0.0313 | 74% |
| Rb–F | 2.726 | 1 | 0.0064 | 0.0088 | 0.0142 | 0.0202 | 0.0296 | 0.0392 | 70% |
| Rb–F | 2.763 | 1 | 0.0068 | 0.0095 | 0.0156 | 0.0224 | 0.0329 | 0.0435 | 66% |
| Rb–F | 2.771 | 1 | 0.0073 | 0.0099 | 0.0163 | 0.0234 | 0.0344 | 0.0455 | 67% |
| Rb–F | 2.828 | 1 | 0.0084 | 0.0126 | 0.0216 | 0.0313 | 0.0463 | 0.0614 | 67% |
| Rb–F | 2.941 | 1 | 0.0100 | 0.0195 | 0.0354 | 0.0521 | 0.0774 | 0.1029 | 38% |
| Rb–F | 3.096 | 1 | 0.0173 | 0.0448 | 0.0858 | 0.1276 | 0.1907 | 0.2539 | 7% |
| Cs–F | 2.759 | 1 | 0.0054 | 0.0067 | 0.0103 | 0.0146 | 0.0212 | 0.0279 | 83% |
| Cs–F | 2.806 | 1 | 0.0062 | 0.0081 | 0.0130 | 0.0186 | 0.0272 | 0.0359 | 77% |
| Cs–F | 2.878 | 1 | 0.0065 | 0.0090 | 0.0148 | 0.0212 | 0.0311 | 0.0412 | 69% |
| Cs–F | 2.901 | 1 | 0.0068 | 0.0098 | 0.0164 | 0.0236 | 0.0348 | 0.0460 | 70% |
| Cs–F | 3.058 | 1 | 0.0088 | 0.0183 | 0.0334 | 0.0491 | 0.0730 | 0.0970 | 49% |
| Cs–F | 3.062 | 1 | 0.0103 | 0.0194 | 0.0353 | 0.0520 | 0.0773 | 0.1027 | 59% |
| Tl–F | 2.301 | 1 | 0.0034 | 0.0039 | 0.0053 | 0.0070 | 0.0099 | 0.0130 | 94% |
| Tl–F | 2.304 | 1 | 0.0035 | 0.0038 | 0.0050 | 0.0067 | 0.0094 | 0.0122 | 91% |
| Tl–F | 2.336 | 1 | 0.0037 | 0.0041 | 0.0055 | 0.0074 | 0.0104 | 0.0136 | 90% |
| Tl–F | 2.354 | 1 | 0.0038 | 0.0042 | 0.0058 | 0.0077 | 0.0110 | 0.0144 | 86% |
| Tl–F | 2.371 | 1 | 0.0040 | 0.0047 | 0.0065 | 0.0089 | 0.0127 | 0.0167 | 87% |
| Tl–F | 2.380 | 1 | 0.0042 | 0.0049 | 0.0069 | 0.0095 | 0.0136 | 0.0178 | 87% |
| Tl–F | 2.479 | 1 | 0.0048 | 0.0061 | 0.0094 | 0.0132 | 0.0191 | 0.0252 | 77% |
| Tl–F | 2.906 | 1 | 0.0147 | 0.0371 | 0.0708 | 0.1052 | 0.1572 | 0.2093 | 17% |
| K–Cl | 3.069 | 1 | 0.0062 | 0.0084 | 0.0139 | 0.0200 | 0.0294 | 0.0389 | 73% |
| K–Cl | 3.071 | 1 | 0.0058 | 0.0089 | 0.0151 | 0.0218 | 0.0321 | 0.0425 | 74% |
| K–Cl | 3.087 | 1 | 0.0065 | 0.0093 | 0.0156 | 0.0225 | 0.0332 | 0.0440 | 77% |
| K–Cl | 3.089 | 1 | 0.0064 | 0.0091 | 0.0153 | 0.0221 | 0.0326 | 0.0432 | 81% |
| K–Cl | 3.103 | 1 | 0.0063 | 0.0089 | 0.0149 | 0.0214 | 0.0315 | 0.0417 | 63% |
| K–Cl | 3.112 | 1 | 0.0067 | 0.0098 | 0.0166 | 0.0240 | 0.0355 | 0.0470 | 60% |
| K–Cl | 3.121 | 1 | 0.0063 | 0.0098 | 0.0168 | 0.0244 | 0.0360 | 0.0477 | 75% |
| K–Cl | 3.123 | 1 | 0.0066 | 0.0098 | 0.0167 | 0.0241 | 0.0356 | 0.0471 | 59% |
| K–Cl | 3.133 | 1 | 0.0068 | 0.0104 | 0.0178 | 0.0258 | 0.0381 | 0.0505 | 65% |
| K–Cl | 3.142 | 1 | 0.0068 | 0.0100 | 0.0171 | 0.0247 | 0.0365 | 0.0483 | 57% |
| K–Cl | 3.155 | 1 | 0.0069 | 0.0101 | 0.0172 | 0.0250 | 0.0368 | 0.0489 | 63% |
| K–Cl | 3.157 | 1 | 0.0070 | 0.0105 | 0.0179 | 0.0260 | 0.0384 | 0.0509 | 59% |
| K–Cl | 3.207 | 1 | 0.0073 | 0.0118 | 0.0206 | 0.0300 | 0.0444 | 0.0589 | 59% |
| K–Cl | 3.215 | 1 | 0.0072 | 0.0128 | 0.0226 | 0.0330 | 0.0490 | 0.0650 | 52% |
| Rb–Cl | 3.119 | 1 | 0.0047 | 0.0066 | 0.0110 | 0.0159 | 0.0234 | 0.0310 | 81% |
| Rb–Cl | 3.157 | 1 | 0.0049 | 0.0070 | 0.0117 | 0.0169 | 0.0249 | 0.0330 | 73% |
| Rb–Cl | 3.176 | 1 | 0.0050 | 0.0078 | 0.0134 | 0.0195 | 0.0288 | 0.0382 | 77% |
| Rb–Cl | 3.177 | 1 | 0.0052 | 0.0076 | 0.0130 | 0.0189 | 0.0279 | 0.0370 | 72% |
| Rb–Cl | 3.228 | 1 | 0.0055 | 0.0085 | 0.0147 | 0.0214 | 0.0317 | 0.0420 | 66% |
| Rb–Cl | 3.235 | 1 | 0.0052 | 0.0104 | 0.0188 | 0.0275 | 0.0409 | 0.0543 | 73% |
| Rb–Cl | 3.240 | 1 | 0.0057 | 0.0090 | 0.0157 | 0.0229 | 0.0339 | 0.0449 | 78% |
| Rb–Cl | 3.293 | 1 | 0.0063 | 0.0106 | 0.0190 | 0.0278 | 0.0413 | 0.0548 | 59% |
| Rb–Cl | 3.296 | 1 | 0.0060 | 0.0101 | 0.0179 | 0.0262 | 0.0389 | 0.0517 | 67% |
| Rb–Cl | 3.298 | 1 | 0.0067 | 0.0121 | 0.0220 | 0.0323 | 0.0480 | 0.0638 | 62% |
| Rb–Cl | 3.305 | 1 | 0.0061 | 0.0102 | 0.0182 | 0.0266 | 0.0394 | 0.0524 | 60% |
| Rb–Cl | 3.341 | 1 | 0.0064 | 0.0124 | 0.0227 | 0.0334 | 0.0496 | 0.0659 | 57% |
| Rb–Cl | 3.348 | 1 | 0.0075 | 0.0159 | 0.0296 | 0.0437 | 0.0651 | 0.0867 | 62% |
| Rb–Cl | 3.349 | 1 | 0.0068 | 0.0125 | 0.0227 | 0.0334 | 0.0497 | 0.0660 | 55% |
| Rb–Cl | 3.353 | 1 | 0.0065 | 0.0120 | 0.0218 | 0.0320 | 0.0476 | 0.0633 | 56% |
| Rb–Cl | 3.379 | 1 | 0.0074 | 0.0142 | 0.0261 | 0.0385 | 0.0574 | 0.0763 | 58% |
| Rb–Cl | 3.381 | 1 | 0.0065 | 0.0118 | 0.0214 | 0.0315 | 0.0467 | 0.0621 | 51% |
| Rb–Cl | 3.410 | 1 | 0.0068 | 0.0128 | 0.0233 | 0.0342 | 0.0509 | 0.0677 | 54% |
| Rb–Cl | 3.444 | 1 | 0.0077 | 0.0163 | 0.0303 | 0.0448 | 0.0668 | 0.0888 | 48% |
| Rb–Cl | 3.476 | 1 | 0.0084 | 0.0180 | 0.0337 | 0.0499 | 0.0744 | 0.0990 | 43% |
| Rb–Cl | 3.480 | 1 | 0.0080 | 0.0199 | 0.0376 | 0.0558 | 0.0833 | 0.1109 | 40% |
| Rb–Cl | 3.481 | 1 | 0.0081 | 0.0173 | 0.0324 | 0.0479 | 0.0714 | 0.0950 | 39% |
| Rb–Cl | 3.507 | 1 | 0.0099 | 0.0236 | 0.0448 | 0.0666 | 0.0994 | 0.1323 | 30% |
| Rb–Cl | 3.518 | 1 | 0.0077 | 0.0217 | 0.0415 | 0.0616 | 0.0920 | 0.1225 | 26% |
| Rb–Cl | 3.544 | 1 | 0.0076 | 0.0175 | 0.0327 | 0.0485 | 0.0723 | 0.0961 | 33% |
| Rb–Cl | 3.712 | 1 | 0.0124 | 0.0359 | 0.0694 | 0.1034 | 0.1547 | 0.2061 | 9% |
| Rb–Cl | 4.026 | 1 | 0.0091 | 0.0271 | 0.0521 | 0.0775 | 0.1159 | 0.1543 | 8% |
| Rb–Cl | 4.118 | 1 | 0.0127 | 0.0375 | 0.0727 | 0.1085 | 0.1622 | 0.2161 | −6% |
| Cs–Cl | 3.357 | 1 | 0.0052 | 0.0085 | 0.0149 | 0.0218 | 0.0324 | 0.0430 | 67% |
| Cs–Cl | 3.376 | 1 | 0.0056 | 0.0094 | 0.0167 | 0.0244 | 0.0362 | 0.0481 | 74% |
| Cs–Cl | 3.385 | 1 | 0.0056 | 0.0093 | 0.0167 | 0.0244 | 0.0362 | 0.0481 | 73% |
| Cs–Cl | 3.393 | 1 | 0.0060 | 0.0100 | 0.0180 | 0.0264 | 0.0393 | 0.0522 | 71% |
| Cs–Cl | 3.399 | 1 | 0.0053 | 0.0090 | 0.0160 | 0.0234 | 0.0347 | 0.0460 | 66% |
| Cs–Cl | 3.407 | 1 | 0.0055 | 0.0094 | 0.0167 | 0.0245 | 0.0364 | 0.0483 | 67% |
| Cs–Cl | 3.407 | 1 | 0.0054 | 0.0090 | 0.0160 | 0.0234 | 0.0347 | 0.0461 | 65% |
| Cs–Cl | 3.412 | 1 | 0.0055 | 0.0093 | 0.0166 | 0.0244 | 0.0361 | 0.0480 | 69% |
| Cs–Cl | 3.431 | 1 | 0.0055 | 0.0099 | 0.0179 | 0.0263 | 0.0390 | 0.0518 | 77% |
| Cs–Cl | 3.450 | 1 | 0.0056 | 0.0101 | 0.0182 | 0.0268 | 0.0397 | 0.0528 | 61% |
| Cs–Cl | 3.452 | 1 | 0.0057 | 0.0107 | 0.0194 | 0.0285 | 0.0424 | 0.0563 | 69% |
| Cs–Cl | 3.466 | 1 | 0.0059 | 0.0104 | 0.0188 | 0.0276 | 0.0409 | 0.0544 | 66% |
| Cs–Cl | 3.470 | 1 | 0.0059 | 0.0106 | 0.0191 | 0.0281 | 0.0418 | 0.0555 | 72% |
| Cs–Cl | 3.502 | 1 | 0.0065 | 0.0124 | 0.0227 | 0.0334 | 0.0498 | 0.0662 | 51% |
| Cs–Cl | 3.526 | 1 | 0.0061 | 0.0122 | 0.0224 | 0.0330 | 0.0490 | 0.0652 | 57% |
| Cs–Cl | 3.538 | 1 | 0.0062 | 0.0118 | 0.0215 | 0.0317 | 0.0472 | 0.0627 | 57% |
| Cs–Cl | 3.556 | 1 | 0.0056 | 0.0139 | 0.0261 | 0.0385 | 0.0574 | 0.0764 | 47% |
| Cs–Cl | 3.563 | 1 | 0.0064 | 0.0124 | 0.0228 | 0.0336 | 0.0500 | 0.0664 | 54% |
| Cs–Cl | 3.575 | 1 | 0.0072 | 0.0202 | 0.0387 | 0.0575 | 0.0859 | 0.1143 | 63% |
| Cs–Cl | 3.583 | 1 | 0.0064 | 0.0152 | 0.0285 | 0.0422 | 0.0629 | 0.0837 | 44% |
| Cs–Cl | 3.610 | 1 | 0.0084 | 0.0199 | 0.0376 | 0.0559 | 0.0834 | 0.1110 | 54% |
| Cs–Cl | 3.613 | 1 | 0.0070 | 0.0145 | 0.0270 | 0.0399 | 0.0595 | 0.0791 | 50% |
| Cs–Cl | 3.625 | 1 | 0.0078 | 0.0175 | 0.0329 | 0.0487 | 0.0727 | 0.0968 | 52% |
| Cs–Cl | 3.641 | 1 | 0.0081 | 0.0187 | 0.0353 | 0.0524 | 0.0781 | 0.1040 | 48% |
| Cs–Cl | 3.676 | 1 | 0.0093 | 0.0235 | 0.0449 | 0.0667 | 0.0997 | 0.1328 | 47% |
| Cs–Cl | 3.728 | 1 | 0.0083 | 0.0199 | 0.0377 | 0.0560 | 0.0836 | 0.1113 | 30% |
| Cs–Cl | 3.754 | 1 | 0.0087 | 0.0233 | 0.0446 | 0.0663 | 0.0990 | 0.1319 | 24% |
| Cs–Cl | 3.769 | 1 | 0.0107 | 0.0294 | 0.0568 | 0.0846 | 0.1265 | 0.1685 | 35% |
| Cs–Cl | 3.949 | 1 | 0.0134 | 0.0517 | 0.1017 | 0.1520 | 0.2276 | 0.3032 | −2% |
| Cs–Cl | 4.183 | 1 | 0.0126 | 0.0389 | 0.0756 | 0.1128 | 0.1688 | 0.2249 | −9% |
| Cs–Cl | 4.398 | 1 | 0.0122 | 0.0398 | 0.0775 | 0.1157 | 0.1731 | 0.2306 | −11% |
| Cs–Cl | 4.475 | 1 | 0.0143 | 0.0554 | 0.1090 | 0.1629 | 0.2439 | 0.3250 | −10% |
| Au–Cl | 2.263 | 1 | 0.0016 | 0.0017 | 0.0019 | 0.0024 | 0.0033 | 0.0042 | 97% |
| Au–Cl | 2.265 | 1 | 0.0016 | 0.0017 | 0.0020 | 0.0024 | 0.0033 | 0.0042 | 98% |
| Au–Cl | 2.268 | 1 | 0.0016 | 0.0017 | 0.0020 | 0.0025 | 0.0033 | 0.0043 | 98% |
| Au–Cl | 2.272 | 1 | 0.0016 | 0.0017 | 0.0020 | 0.0025 | 0.0034 | 0.0044 | 97% |
| Au–Cl | 2.275 | 1 | 0.0017 | 0.0017 | 0.0020 | 0.0026 | 0.0035 | 0.0045 | 97% |
| Au–Cl | 2.277 | 1 | 0.0017 | 0.0017 | 0.0021 | 0.0026 | 0.0035 | 0.0046 | 96% |
| Au–Cl | 2.277 | 1 | 0.0017 | 0.0017 | 0.0020 | 0.0026 | 0.0035 | 0.0045 | 98% |
| Au–Cl | 2.282 | 1 | 0.0017 | 0.0018 | 0.0021 | 0.0026 | 0.0036 | 0.0047 | 98% |
| Au–Cl | 2.283 | 1 | 0.0017 | 0.0017 | 0.0021 | 0.0026 | 0.0036 | 0.0046 | 96% |
| Au–Cl | 2.285 | 1 | 0.0017 | 0.0018 | 0.0021 | 0.0027 | 0.0037 | 0.0048 | 97% |
| Au–Cl | 2.287 | 1 | 0.0017 | 0.0018 | 0.0021 | 0.0027 | 0.0037 | 0.0048 | 97% |
| Au–Cl | 2.288 | 1 | 0.0017 | 0.0018 | 0.0022 | 0.0028 | 0.0038 | 0.0049 | 97% |
| Tl–Cl | 2.813 | 1 | 0.0037 | 0.0050 | 0.0082 | 0.0117 | 0.0172 | 0.0228 | 88% |
| Tl–Cl | 2.911 | 1 | 0.0043 | 0.0062 | 0.0106 | 0.0153 | 0.0226 | 0.0300 | 81% |
| Tl–Cl | 2.951 | 1 | 0.0050 | 0.0090 | 0.0160 | 0.0235 | 0.0349 | 0.0464 | 73% |
| Tl–Cl | 3.106 | 1 | 0.0058 | 0.0112 | 0.0204 | 0.0301 | 0.0448 | 0.0595 | 60% |
| Tl–Cl | 3.197 | 1 | 0.0069 | 0.0141 | 0.0263 | 0.0389 | 0.0579 | 0.0770 | 55% |
| Tl–Cl | 3.230 | 1 | 0.0061 | 0.0123 | 0.0227 | 0.0335 | 0.0499 | 0.0663 | 60% |
| Tl–Cl | 3.278 | 1 | 0.0061 | 0.0122 | 0.0225 | 0.0332 | 0.0495 | 0.0658 | 61% |
| Tl–Cl | 3.289 | 1 | 0.0081 | 0.0198 | 0.0378 | 0.0561 | 0.0838 | 0.1116 | 69% |
| Tl–Cl | 3.394 | 1 | 0.0067 | 0.0145 | 0.0271 | 0.0401 | 0.0598 | 0.0796 | 49% |

Where a shell is narrow, a measurement sees its thermal σ² and the static variance of its lengths added together. By kind, and split at any gap of over 0.2 Å, these are:

| Pair | Contacts in the primitive cell | Mean length (Å) | Static variance (Å²) | Thermal σ² at 20 K (Å²) | At 300 K | Range of lengths (Å) | Range of σ² at 300 K |
| --- | --- | --- | --- | --- | --- | --- | --- |
| K–F | 13 | 2.573 | 0.0053 | 0.0066 | 0.0171 | 2.498 to 2.741 | 0.0112 to 0.0330 |
| Rb–F | 12 | 2.761 | 0.0172 | 0.0075 | 0.0304 | 2.618 to 3.096 | 0.0119 to 0.1276 |
| Cs–F | 6 | 2.911 | 0.0133 | 0.0073 | 0.0298 | 2.759 to 3.062 | 0.0146 to 0.0520 |
| Tl–F from 2.30 Å | 7 | 2.361 | 0.0031 | 0.0039 | 0.0086 | 2.301 to 2.479 | 0.0067 to 0.0132 |
| Tl–F from 2.91 Å | 1 | 2.906 | 0.0000 | 0.0147 | 0.1052 | 2.906 to 2.906 | 0.1052 to 0.1052 |
| K–Cl | 14 | 3.127 | 0.0019 | 0.0066 | 0.0246 | 3.069 to 3.215 | 0.0200 to 0.0330 |
| Rb–Cl from 3.12 Å | 26 | 3.356 | 0.0187 | 0.0069 | 0.0377 | 3.119 to 3.712 | 0.0159 to 0.1034 |
| Rb–Cl from 4.03 Å | 2 | 4.072 | 0.0021 | 0.0109 | 0.0930 | 4.026 to 4.118 | 0.0775 to 0.1085 |
| Cs–Cl from 3.36 Å | 29 | 3.538 | 0.0196 | 0.0068 | 0.0422 | 3.357 to 3.949 | 0.0218 to 0.1520 |
| Cs–Cl from 4.18 Å | 1 | 4.183 | 0.0000 | 0.0126 | 0.1128 | 4.183 to 4.183 | 0.1128 to 0.1128 |
| Cs–Cl from 4.40 Å | 2 | 4.436 | 0.0015 | 0.0132 | 0.1393 | 4.398 to 4.475 | 0.1157 to 0.1629 |
| Au–Cl | 12 | 2.277 | 0.0001 | 0.0017 | 0.0026 | 2.263 to 2.288 | 0.0024 to 0.0028 |
| Tl–Cl | 9 | 3.130 | 0.0347 | 0.0058 | 0.0314 | 2.813 to 3.394 | 0.0117 to 0.0561 |

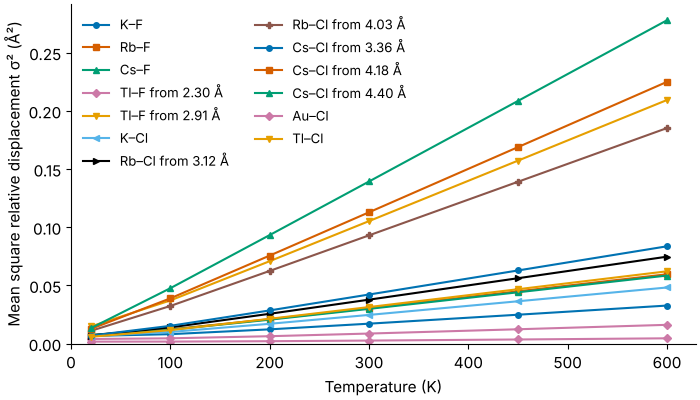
The mean σ² of each kind of near contact in S9. A stiff bond has a small value that rises slowly.

#### Pair distribution

Every pair within 13.5 Å adds a Gaussian of variance σ² at its distance. With ρᵢⱼ(r) the pairs of two elements per Å and per atom, each counted from both of its atoms, ρ the atoms per Å³ and w an element's weight, G(r) = Σ wᵢ·wⱼ·ρᵢⱼ(r)/(⟨w⟩²·r) − 4πr·ρ. Here ρ = 1/28.917. For X-rays w is taken as the atomic number, and for neutrons it is the natural element's scattering length in pymatgen's table. At 300 K, in 1/Å²:

| r (Å) | X-rays | neutrons |
| --- | --- | --- |
| 1.20 | −0.52 | −0.52 |
| 1.30 | −0.56 | −0.56 |
| 1.40 | −0.61 | −0.61 |
| 1.50 | −0.65 | −0.65 |
| 1.60 | −0.70 | −0.70 |
| 1.70 | −0.74 | −0.74 |
| 1.80 | −0.78 | −0.78 |
| 1.90 | −0.83 | −0.83 |
| 2.00 | −0.87 | −0.87 |
| 2.10 | −0.90 | −0.89 |
| 2.20 | −0.28 | −0.14 |
| 2.30 | 0.79 | 1.19 |
| 2.40 | −0.67 | −0.46 |
| 2.50 | −0.86 | −0.63 |
| 2.60 | −0.89 | −0.60 |
| 2.70 | −0.85 | −0.58 |
| 2.80 | −0.75 | −0.57 |
| 2.90 | −0.57 | −0.50 |
| 3.00 | −0.35 | −0.30 |
| 3.10 | −0.11 | 0.03 |
| 3.20 | 0.17 | 0.37 |
| 3.30 | 0.44 | 0.65 |
| 3.40 | 0.63 | 0.79 |
| 3.50 | 0.65 | 0.80 |
| 3.60 | 0.60 | 0.72 |
| 3.70 | 0.61 | 0.66 |
| 3.80 | 0.73 | 0.65 |
| 3.90 | 0.85 | 0.62 |
| 4.00 | 0.90 | 0.55 |
| 4.10 | 0.82 | 0.43 |
| 4.20 | 0.64 | 0.29 |
| 4.30 | 0.41 | 0.16 |
| 4.40 | 0.18 | 0.07 |
| 4.50 | 0.03 | 0.25 |
| 4.60 | −0.09 | 0.13 |
| 4.70 | −0.20 | −0.30 |
| 4.80 | −0.25 | −0.43 |
| 4.90 | −0.30 | −0.49 |
| 5.00 | −0.35 | −0.52 |
| 5.10 | −0.39 | −0.53 |
| 5.20 | −0.41 | −0.52 |
| 5.30 | −0.41 | −0.49 |
| 5.40 | −0.40 | −0.44 |
| 5.50 | −0.41 | −0.38 |
| 5.60 | −0.42 | −0.29 |
| 5.70 | −0.44 | −0.21 |
| 5.80 | −0.47 | −0.13 |
| 5.90 | −0.49 | −0.06 |
| 6.00 | −0.45 | 0.01 |
| 6.10 | −0.35 | 0.08 |
| 6.20 | −0.18 | 0.15 |
| 6.30 | 0.02 | 0.20 |
| 6.40 | 0.20 | 0.24 |
| 6.50 | 0.34 | 0.26 |
| 6.60 | 0.42 | 0.28 |
| 6.70 | 0.48 | 0.31 |
| 6.80 | 0.50 | 0.32 |
| 6.90 | 0.48 | 0.32 |
| 7.00 | 0.42 | 0.29 |
| 7.10 | 0.32 | 0.23 |
| 7.20 | 0.19 | 0.16 |
| 7.30 | 0.06 | 0.08 |
| 7.40 | −0.03 | 0.03 |
| 7.50 | −0.08 | 0.00 |
| 7.60 | −0.09 | 0.00 |
| 7.70 | −0.08 | 0.00 |
| 7.80 | −0.07 | 0.00 |
| 7.90 | −0.08 | −0.02 |
| 8.00 | −0.08 | −0.06 |

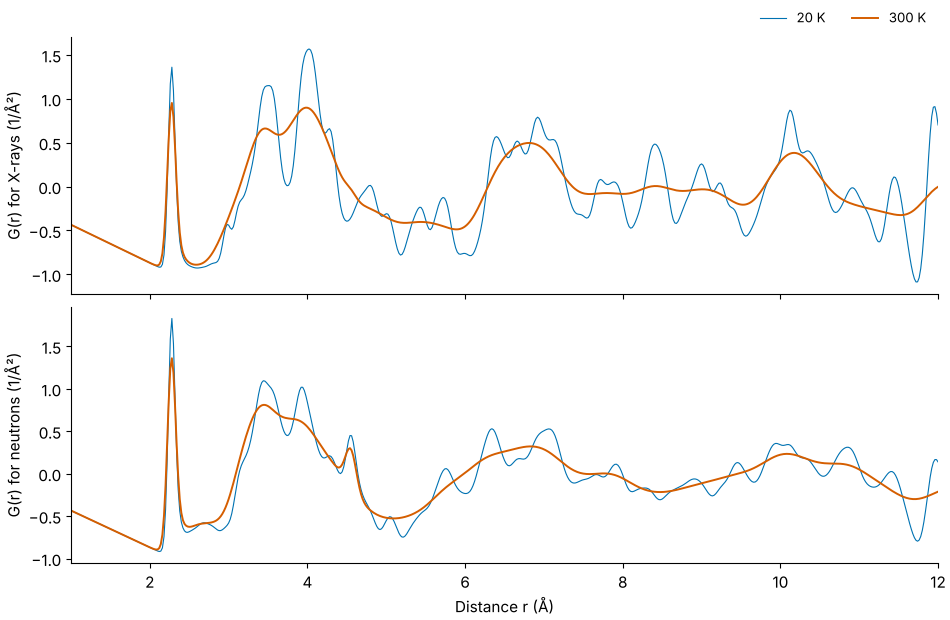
The reduced pair distribution function of S9 at 20 and 300 K, weighted for X-rays and for neutrons. The peaks' widths come from harmonic vibration alone, with no instrument's blur.

#### Kinetic energies and isotopes

An atom's kinetic energy K is half of its share of every mode's energy, and its mean force constant is its mass times its mean square angular frequency. K exceeds the classical 3kT/2 by an amount that, when hot, goes as the force constant over the mass, so among one element's sites the stiffest draws the heavy isotopes most. Modes too soft to count elsewhere are given their classical energy here. For a nominal isotope one unit heavier than the element's mean mass m, whether or not it has one, ln β = (K/kT − 3/2)/(m + 1), to first order in the mass. For the first site below at 300 K that is (41.129/25.852 − 1.5)/(19.00 + 1) = 4.55×10⁻³. Between two phases at equilibrium the difference of their 1000 ln β is the vibrational part of the fractionation, per thousand. In the heaviest elements the nucleus's size matters more.

| Element | Atoms | Nearest neighbour (Å) | K at 20 K (meV) | K at 300 K | K at 600 K | Force constant (N/m) | 1000 ln β at 300 K | At 600 K |
| --- | --- | --- | --- | --- | --- | --- | --- | --- |
| F | 1 | 2.569 | 16.077 | 41.129 | 78.744 | 36 | 4.55 | 1.15 |
| F | 1 | 2.380 | 17.095 | 41.604 | 78.991 | 43 | 5.47 | 1.39 |
| F | 1 | 2.301 | 16.672 | 41.817 | 79.109 | 47 | 5.88 | 1.50 |
| F | 1 | 2.304 | 19.661 | 42.386 | 79.393 | 56 | 6.98 | 1.78 |
| F | 1 | 2.371 | 19.636 | 42.341 | 79.368 | 55 | 6.89 | 1.75 |
| F | 1 | 2.550 | 17.351 | 41.543 | 78.956 | 42 | 5.35 | 1.35 |
| F | 1 | 2.336 | 21.000 | 42.843 | 79.628 | 63 | 7.86 | 2.00 |
| F | 1 | 2.354 | 17.397 | 41.640 | 79.009 | 44 | 5.54 | 1.41 |
| F | 1 | 2.538 | 16.775 | 41.425 | 78.898 | 41 | 5.12 | 1.30 |
| Cl | 1 | 2.277 | 14.898 | 41.557 | 78.982 | 81 | 2.95 | 0.76 |
| Cl | 1 | 3.106 | 11.166 | 39.907 | 78.123 | 32 | 1.20 | 0.30 |
| Cl | 1 | 2.288 | 14.379 | 41.393 | 78.897 | 76 | 2.78 | 0.71 |
| Cl | 1 | 2.272 | 16.442 | 41.981 | 79.201 | 93 | 3.40 | 0.87 |
| Cl | 1 | 2.282 | 15.574 | 41.593 | 78.998 | 82 | 2.99 | 0.76 |
| Cl | 1 | 2.277 | 15.585 | 41.651 | 79.029 | 84 | 3.05 | 0.78 |
| Cl | 1 | 2.951 | 10.985 | 39.900 | 78.121 | 32 | 1.19 | 0.30 |
| Cl | 1 | 2.285 | 16.068 | 41.695 | 79.049 | 85 | 3.10 | 0.79 |
| Cl | 1 | 2.268 | 15.139 | 41.683 | 79.049 | 85 | 3.08 | 0.79 |
| Cl | 1 | 3.069 | 10.868 | 39.886 | 78.113 | 31 | 1.18 | 0.30 |
| Cl | 1 | 2.283 | 15.328 | 41.590 | 78.998 | 82 | 2.98 | 0.77 |
| Cl | 1 | 2.813 | 11.188 | 39.993 | 78.168 | 34 | 1.29 | 0.32 |
| Cl | 1 | 2.265 | 15.323 | 41.700 | 79.058 | 85 | 3.10 | 0.80 |
| Cl | 1 | 2.263 | 16.265 | 41.897 | 79.158 | 91 | 3.31 | 0.85 |
| Cl | 1 | 2.287 | 15.748 | 41.682 | 79.045 | 84 | 3.08 | 0.79 |
| Cl | 1 | 3.103 | 10.757 | 39.875 | 78.108 | 31 | 1.16 | 0.29 |
| Cl | 1 | 2.275 | 16.651 | 41.888 | 79.151 | 90 | 3.30 | 0.85 |
| Cl | 1 | 2.911 | 11.608 | 40.038 | 78.190 | 36 | 1.34 | 0.34 |
| K | 1 | 2.498 | 11.901 | 40.207 | 78.277 | 45 | 1.38 | 0.35 |
| K | 1 | 2.529 | 12.526 | 40.319 | 78.334 | 48 | 1.49 | 0.38 |
| K | 1 | 2.550 | 12.229 | 40.225 | 78.285 | 45 | 1.40 | 0.35 |
| K | 1 | 2.569 | 10.946 | 39.930 | 78.136 | 36 | 1.11 | 0.28 |
| K | 1 | 2.499 | 13.201 | 40.596 | 78.476 | 57 | 1.75 | 0.44 |
| Rb | 1 | 2.771 | 7.532 | 39.322 | 77.829 | 37 | 0.24 | 0.06 |
| Rb | 1 | 2.703 | 6.932 | 39.245 | 77.790 | 32 | 0.21 | 0.05 |
| Rb | 1 | 2.683 | 7.404 | 39.334 | 77.835 | 38 | 0.25 | 0.06 |
| Rb | 1 | 2.618 | 7.174 | 39.336 | 77.837 | 38 | 0.25 | 0.06 |
| Rb | 1 | 2.648 | 7.518 | 39.365 | 77.851 | 40 | 0.26 | 0.07 |
| Rb | 1 | 2.682 | 7.507 | 39.349 | 77.843 | 39 | 0.26 | 0.06 |
| Cs | 1 | 2.806 | 5.824 | 39.106 | 77.721 | 35 | 0.09 | 0.02 |
| Cs | 1 | 3.357 | 5.684 | 39.085 | 77.710 | 32 | 0.09 | 0.02 |
| Cs | 1 | 2.759 | 5.710 | 39.102 | 77.719 | 34 | 0.09 | 0.02 |
| Cs | 1 | 3.376 | 5.394 | 39.049 | 77.692 | 29 | 0.08 | 0.02 |
| Cs | 1 | 2.878 | 5.302 | 39.041 | 77.688 | 28 | 0.08 | 0.02 |
| Au | 1 | 2.277 | 7.238 | 39.692 | 78.025 | 148 | 0.18 | 0.05 |
| Au | 1 | 2.285 | 6.728 | 39.615 | 77.986 | 135 | 0.16 | 0.04 |
| Au | 1 | 2.277 | 6.847 | 39.662 | 78.010 | 143 | 0.17 | 0.04 |
| Au | 1 | 2.265 | 7.012 | 39.711 | 78.036 | 151 | 0.18 | 0.05 |
| Au | 1 | 2.263 | 7.279 | 39.730 | 78.045 | 154 | 0.19 | 0.05 |
| Au | 1 | 2.275 | 7.284 | 39.687 | 78.023 | 147 | 0.18 | 0.05 |
| Tl | 1 | 2.301 | 4.823 | 39.066 | 77.702 | 47 | 0.05 | 0.01 |
| Tl | 1 | 2.304 | 5.836 | 39.231 | 77.785 | 75 | 0.09 | 0.02 |
| Tl | 1 | 2.371 | 5.515 | 39.167 | 77.753 | 64 | 0.07 | 0.02 |
| Tl | 1 | 2.354 | 5.126 | 39.081 | 77.709 | 50 | 0.06 | 0.01 |
| Tl | 1 | 2.479 | 5.094 | 39.045 | 77.690 | 44 | 0.05 | 0.01 |

### Limits

As a test, six supercells were drawn from the harmonic phonons' own distribution of displacements, with zero-point motion. This is the rms force that the harmonic constants miss in them, as a share of the whole, at the first of 100, 300 and 600 K where it passes 40%. The test's supercell is smaller than the phonons', and has harmonic constants of its own. A large share need not shift an element's mean frequency much.

| T (K) | All atoms of S9 | F | Cl | K | Rb | Cs | Au | Tl |
| --- | --- | --- | --- | --- | --- | --- | --- | --- |
| 300 | 53% | 69% | 44% | 39% | 70% | 47% | 31% | 65% |

The motion is harmonic, so the peaks are symmetric. These values have no error bar of their own. In S9 53% of the rms force at 300 K isn't harmonic, so its values at that temperature and above are rough. No separate long-range electric term is added to the phonons, so the splitting of longitudinal from transverse optical modes is missing at Γ and rough near it. The Tl–Cl shell has no clear end, as the next distance after 3.394 Å is 3.591 Å.

## Optical properties of Cs5K5Rb6Tl5Au6Cl18F9 in polymorph S9

It is one ordered structure, in space group P1.

#### Set-up

The cell has 54 atoms, and these vectors in Å, which fix the axes x, y and z and all fractional coordinates: a₁ = (11.8525, -0.0160, 0.0308); a₂ = (0.4539, 12.5291, -0.0318); a₃ = (4.4501, 5.6550, 10.3753). The ground state is that of r²SCAN+rVV10 in VASP, at 600 eV on a 2×2×2 mesh, with 522 valence electrons.

```
       N       E                     dE             d eps       ncg     rms          rms(c)
DAV:   1    -0.105514558897E+04   -0.10551E+04   -0.13025E+01  7952   0.165E+01    0.719E+00
DAV:   2    -0.105504115500E+04    0.10443E+00   -0.17263E+00  8240   0.945E+00    0.946E+00
DAV:   3    -0.105504043332E+04    0.72168E-03   -0.28933E-01  9640   0.211E+00    0.786E+00
DAV:   4    -0.105502973999E+04    0.10693E-01   -0.40833E-02  9936   0.946E-01    0.609E+00
DAV:   5    -0.105500077134E+04    0.28969E-01   -0.60941E-02  9080   0.167E+00    0.159E+00
DAV:   6    -0.105500092111E+04   -0.14978E-03   -0.71400E-02  9440   0.117E+00    0.180E+00
DAV:   7    -0.105500365470E+04   -0.27336E-02   -0.10858E-02  9312   0.445E-01    0.265E+00
DAV:   8    -0.105499976409E+04    0.38906E-02   -0.80659E-03  8568   0.468E-01    0.173E+00
DAV:   9    -0.105499911493E+04    0.64916E-03   -0.49497E-03  9312   0.282E-01    0.854E-01
DAV:  10    -0.105499912236E+04   -0.74263E-05   -0.71939E-04  9640   0.124E-01    0.895E-01
DAV:  11    -0.105499899968E+04    0.12268E-03   -0.21241E-04  7888   0.727E-02    0.670E-01
DAV:  12    -0.105499878547E+04    0.21420E-03   -0.57612E-04  8424   0.140E-01    0.316E-01
DAV:  13    -0.105499877260E+04    0.12876E-04   -0.23007E-04  7288   0.607E-02    0.203E-01
DAV:  14    -0.105499876536E+04    0.72370E-05   -0.27958E-05  3912   0.516E-02
   1 F= -.10549988E+04 E0= -.10549988E+04  d E =-.352882-111
```

Its density was then held while many empty bands were found on other meshes. ε₂ is the sum of the squared dipoles of all the vertical transitions at each energy, integrated by tetrahedra, and ε₁ follows from it by the Kramers–Kronig relation. This treats electrons and holes as independent, so it has no excitons, no local fields and no transitions that need a phonon. These are the optical run's main settings.

```
ENCUT = 600
NBANDS = 682
ISMEAR = -5
SIGMA = 0.03
METAGGA = R2SCAN
LUSE_VDW = True
BPARAM = 11.95
CPARAM = 0.0093
ICHARG = 11
LOPTICS = True
OMEGAMAX = 120
NEDOS = 12001
CSHIFT = 1e-06
```

#### Convergence

On the 2×2×2 mesh VASP's real part begins with the static tensor:

```
  frequency dependent      REAL DIELECTRIC FUNCTION (independent particle, no local field effects) density-density
     E(ev)        X           Y           Z          XY          YZ          ZX
    0.000000    3.222176    3.200209    3.213733    0.062901   -0.018450    0.029231
```

On the 2×2×3 mesh VASP's real part begins with the static tensor:

```
  frequency dependent      REAL DIELECTRIC FUNCTION (independent particle, no local field effects) density-density
     E(ev)        X           Y           Z          XY          YZ          ZX
    0.000000    3.234595    3.209543    3.224118    0.062247   -0.017878    0.030617
```

| Mesh | Distinct points | Bands | Complete to (eV) | Least direct gap (eV) | ε₁(0) along x | Along y | Along z | Mean |
| --- | --- | --- | --- | --- | --- | --- | --- | --- |
| 2×2×2 | 8 | 688 | 22.74 | 3.113 | 3.222 | 3.200 | 3.214 | 3.212 |
| 2×2×3 | 8 | 688 | 22.74 | 3.113 | 3.235 | 3.209 | 3.224 | 3.223 |

A run is complete up to its top band's lowest level, measured from the valence top. VASP rounds the number of bands up to suit its processors, so two meshes can have unlike numbers. The finer mesh is the one used from here on. As a check, the static limit was also summed directly from the dipoles at the mesh's points, as ε = 1 + (8π e²/V) Σ w r²/ΔE, where r² is the squared dipole as a mean over x, y and z, with e² = 14.400 eV Å, V = 1541.31 Å³ and w each point's weight with its spins. That gives 3.212, against 3.223 from VASP. Up to 20 eV, where both runs are complete, this sum is 3.071 on the coarser mesh and 3.071 on the finer. The table shows how this sum and the oscillator strengths build up with the transitions' energy.

| Up to (eV) | ε₁(0) so far | Electrons' worth of strength |
| --- | --- | --- |
| 4 | 1.075 | 1.11 |
| 5 | 1.235 | 4.81 |
| 6 | 1.508 | 14.17 |
| 7 | 1.829 | 29.37 |
| 8 | 2.052 | 43.16 |
| 9 | 2.196 | 54.76 |
| 10 | 2.326 | 67.87 |
| 11 | 2.443 | 82.26 |
| 12 | 2.546 | 97.55 |
| 14 | 2.721 | 130.48 |
| 16 | 2.882 | 170.80 |
| 18 | 2.988 | 205.05 |
| 20 | 3.071 | 238.30 |
| 22 | 3.128 | 266.32 |
| 24 | 3.171 | 291.26 |
| 26 | 3.190 | 304.36 |
| 28 | 3.198 | 311.56 |
| 30 | 3.205 | 317.25 |
| all | 3.212 | 329.77 |

A complete set of bands would give about the cell's 522 electrons, so 192 are missing, all in transitions above 22.74 eV. One electron's strength at the energy ΔE adds (4π e² ħ²/mV)/ΔE² = 0.89 eV²/ΔE² to the static permittivity. So the permittivity here is too low, by at most 192 × 0.89/22.74² = 0.33, and by less as far as those transitions lie higher.

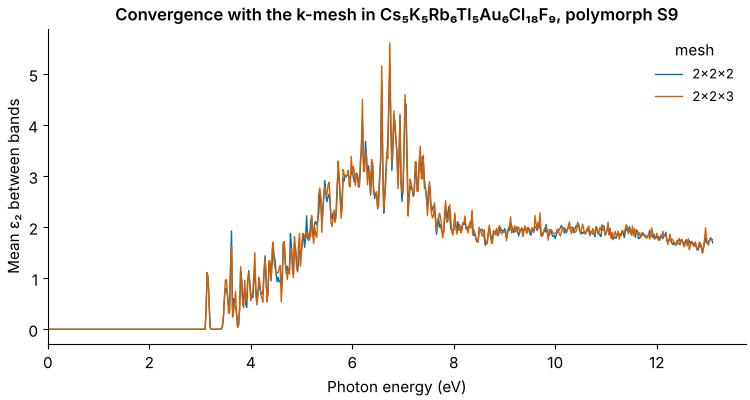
The mean ε₂ of transitions between bands on each k-mesh, as calculated, with no shift and no further smoothing.

#### The gap

The band edges were sought on the finer mesh and in a further run at the held density, at Γ and at the band edges' own points. These are VASP's levels in eV round the gap, where the edges and the least direct gap lie.

```
 k-point     2 :       0.0000    0.0000    0.3333
  band No.  band energies     occupation
    260       0.2907      2.00000
    261       0.6926      2.00000
    262       3.8115      0.00000
    263       4.1624      0.00000
 k-point     3 :       0.0000    0.5000    0.3333
  band No.  band energies     occupation
    260       0.2391      2.00000
    261       0.6347      2.00000
    262       3.7944      0.00000
    263       4.1282      0.00000
 k-point     1 :       0.0000    0.0000    0.0000
  band No.  band energies     occupation
    260       0.2398      2.00000
    261       0.6890      2.00000
    262       3.8023      0.00000
    263       4.1106      0.00000
```

So r²SCAN+rVV10 has the valence top at (0, 0, 0.333) and the conduction bottom at (0, 0.5, 0.333), and its gap is 3.7944 − 0.6926 = 3.102 eV. The least direct gap is 3.113 eV, at Γ.

A semilocal functional tends to make gaps too narrow, so the levels were calculated again in the hybrid HSE06. A gap needs fewer k-points than a spectrum does. It was run at 500 eV on a 1×1×2 mesh, with the band edges' own points added at no weight where the mesh lacks them. r²SCAN was run first with the same settings and no rVV10, to give the starting orbitals and a gap to compare with.

```
 k-point     2 :       0.0000    0.0000    0.5000
  band No.  band energies     occupation
    260       0.3158      2.00000
    261       0.7096      2.00000
    262       3.8588      0.00000
    263       4.2221      0.00000
 k-point     4 :       0.0000    0.5000    0.3333
  band No.  band energies     occupation
    260       0.2546      2.00000
    261       0.6509      2.00000
    262       3.8395      0.00000
    263       4.1801      0.00000
 k-point     1 :       0.0000    0.0000    0.0000
  band No.  band energies     occupation
    260       0.2545      2.00000
    261       0.7052      2.00000
    262       3.8472      0.00000
    263       4.1660      0.00000
```

Its gap is 3.8395 − 0.7096 = 3.130 eV, and its least direct gap among these few points 3.142 eV. The hybrid then took these settings and cycles.

```
ENCUT = 500
NBANDS = 288
GGA = PE
LHFCALC = True
HFSCREEN = 0.20787
PRECFOCK = Fast
```

```
       N       E                     dE             d eps       ncg     rms          rms(c)
DAV:   1    -0.238048943187E+03   -0.23805E+03   -0.77323E+00  3320   0.151E+01    0.282E+01
DAV:   2    -0.238160907493E+03   -0.11196E+00   -0.81864E-01  4120   0.336E+00    0.257E+01
DAV:   3    -0.238159089530E+03    0.18180E-02   -0.78985E-02  4032   0.108E+00    0.211E+01
DAV:   4    -0.238154319706E+03    0.47698E-02   -0.20530E-02  2744   0.548E-01    0.161E+01
DAV:   5    -0.238153215511E+03    0.11042E-02   -0.13058E-02  2184   0.366E-01    0.122E+01
DAV:   6    -0.238153027391E+03    0.18812E-03   -0.44455E-03  1712   0.298E-01    0.935E+00
DAV:   7    -0.238153113359E+03   -0.85968E-04   -0.39261E-03  1880   0.273E-01
   1 F= -.23815311E+03 E0= -.23815311E+03  d E =-.702926-103
```

These are its levels at every point that was run.

```
 k-point     1 :       0.0000    0.0000    0.0000
  band No.  band energies     occupation
    260      -0.1316      2.00000
    261       0.3063      2.00000
    262       4.1045      0.00000
    263       4.4608      0.00000
 k-point     2 :       0.0000    0.0000    0.5000
  band No.  band energies     occupation
    260      -0.0724      2.00000
    261       0.3134      2.00000
    262       4.1131      0.00000
    263       4.5649      0.00000
 k-point     3 :       0.0000    0.0000    0.3333
  band No.  band energies     occupation
    260      -0.0829      2.00000
    261       0.3116      2.00000
    262       4.1109      0.00000
    263       4.5396      0.00000
 k-point     4 :       0.0000    0.5000    0.3333
  band No.  band energies     occupation
    260      -0.1285      2.00000
    261       0.2657      2.00000
    262       4.0944      0.00000
    263       4.4959      0.00000
```

The valence top lies at (0, 0, 0.5) and the conduction bottom at (0, 0.5, 0.333), so the gap is 4.0944 − 0.3134 = 3.781 eV. Among these points the least direct gap is 3.798 eV, at Γ. At the same settings the hybrid thus changes the gap by +0.651 eV. Those settings, with no rVV10, a lower cutoff and fewer points, take the gap from r²SCAN+rVV10's 3.102 to 3.130 eV, which no error bar here covers. Against the gap of the spectrum's own bands, HSE06's lies 3.7810 − 3.1018 = 0.6792 eV higher. Moving all their empty levels up by that puts their least direct gap at 3.113 + 0.679 = 3.79 eV.

For an error bar both were run again on a 1×1×1 mesh. First r²SCAN, then HSE06:

```
 k-point     2 :       0.0000    0.0000    0.3333
  band No.  band energies     occupation
    260       0.3049      2.00000
    261       0.7097      2.00000
    262       3.8564      0.00000
    263       4.2116      0.00000
 k-point     3 :       0.0000    0.5000    0.3333
  band No.  band energies     occupation
    260       0.2537      2.00000
    261       0.6518      2.00000
    262       3.8397      0.00000
    263       4.1800      0.00000
```

```
 k-point     2 :       0.0000    0.0000    0.3333
  band No.  band energies     occupation
    260      -0.0826      2.00000
    261       0.3124      2.00000
    262       4.1108      0.00000
    263       4.5399      0.00000
 k-point     3 :       0.0000    0.5000    0.3333
  band No.  band energies     occupation
    260      -0.1288      2.00000
    261       0.2659      2.00000
    262       4.0951      0.00000
    263       4.4964      0.00000
```

Here the gaps are 3.8397 − 0.7097 = 3.130 eV and 4.0951 − 0.3124 = 3.783 eV, so the hybrid's change is +0.653 eV. HSE06's gaps on the two meshes differ by |3.7810 − 3.7827| = 0.0017 eV.

Heavy atoms' orbitals make up part of the band edges, so r²SCAN was also run with spinors and spin–orbit coupling, self-consistently on a 1×1×1 mesh with the band edges' own points added. These are the edges without the coupling, and then with it, where each level holds one electron.

```
 k-point     2 :       0.0000    0.0000    0.3333
  band No.  band energies     occupation
    260       0.1101      2.00000
    261       0.5150      2.00000
    262       3.6614      0.00000
    263       4.0166      0.00000
 k-point     3 :       0.0000    0.5000    0.3333
  band No.  band energies     occupation
    260       0.0589      2.00000
    261       0.4571      2.00000
    262       3.6448      0.00000
    263       3.9850      0.00000
```

```
 k-point     2 :       0.0000    0.0000    0.3333
  band No.  band energies     occupation
    519       0.1809      1.00000
    520       0.1889      1.00000
    521       0.5740      1.00000
    522       0.5769      1.00000
    523       3.5700      0.00000
    524       3.5723      0.00000
    525       3.9596      0.00000
    526       3.9856      0.00000
 k-point     3 :       0.0000    0.5000    0.3333
  band No.  band energies     occupation
    519       0.1612      1.00000
    520       0.1776      1.00000
    521       0.5213      1.00000
    522       0.5242      1.00000
    523       3.5528      0.00000
    524       3.5606      0.00000
    525       3.9305      0.00000
    526       3.9416      0.00000
```

The gap goes from 3.6448 − 0.5150 = 3.130 eV to 3.5528 − 0.5769 = 2.976 eV, a change of -0.154 eV. Added to HSE06's gap, that gives 3.63 eV. The spectrum below leaves the coupling out.

#### Which transitions are allowed

A transition's oscillator strength along an axis is f = ΔE |r|² / (ħ²/2m), with r the dipole between its two states, read from VASP's file WAVEDER. It is added up over degenerate levels, for one spin. ħ²/2m is 3.810 eV Å². Here and below, physical constants are CODATA's. V1 is the highest filled band and C1 the lowest empty one. Here a transition counts as allowed if f reaches 0.05 along some axis, as forbidden if it stays under 0.001, and as weak in between. These are the lowest at the points of the further run, among those from at most the 11 highest filled bands to at most the 7 lowest empty ones, with r²SCAN+rVV10's own energies.

At Γ:

| ΔE (eV) | From | To | r² along x, y, z (Å²) | f along x | f along y | f along z | Kind |
| --- | --- | --- | --- | --- | --- | --- | --- |
| 3.113 | V1 (Au d 30%, Tl s 30%, F p 22% and Cl p 10%) | C1 (Au d 27%, Tl p 22% and Cl p 21%) | 0.0394, 0.1266, 0.0885 | 0.0322 | 0.1035 | 0.0723 | allowed |
| 3.422 | V1 (Au d 30%, Tl s 30%, F p 22% and Cl p 10%) | C2 (Au d 22%, Cl p 18%, Tl p 18% and Au s 16%) | 0.1160, 0.0046, 0.0129 | 0.1042 | 0.0041 | 0.0116 | allowed |
| 3.546 | V1 (Au d 30%, Tl s 30%, F p 22% and Cl p 10%) | C3 (Au d 26%, Cl p 21%, Au s 18% and Tl p 14%) | 0.1750, 0.0093, 0.0006 | 0.1629 | 0.0086 | 0.0005 | allowed |
| 3.562 | V2 (Tl s 35%, Cl p 33%, Au d 16% and F p 11%) | C1 (Au d 27%, Tl p 22% and Cl p 21%) | 0.0098, 0.0004, 0.0001 | 0.0092 | 0.0004 | 0.0001 | weak |
| 3.623 | V3 (Au d 52%, Cl p 20% and Tl s 11%) | C1 (Au d 27%, Tl p 22% and Cl p 21%) | 0.1247, 0.0042, 0.0612 | 0.1185 | 0.0040 | 0.0582 | allowed |
| 3.642 | V4 (Tl s 30%, Cl p 29%, Au d 21% and F p 13%) | C1 (Au d 27%, Tl p 22% and Cl p 21%) | 0.1318, 0.0031, 0.0633 | 0.1260 | 0.0030 | 0.0605 | allowed |
| 3.805 | V1 (Au d 30%, Tl s 30%, F p 22% and Cl p 10%) | C4 (Au d 25%, Cl p 21% and Au s 19%) | 0.0033, 0.0446, 0.0273 | 0.0033 | 0.0445 | 0.0272 | weak |
| 3.818 | V5 (Au d 36%, Cl p 29%, Tl s 16% and F p 12%) | C1 (Au d 27%, Tl p 22% and Cl p 21%) | 0.0519, 0.0042, 0.0041 | 0.0520 | 0.0042 | 0.0041 | allowed |
| 3.871 | V2 (Tl s 35%, Cl p 33%, Au d 16% and F p 11%) | C2 (Au d 22%, Cl p 18%, Tl p 18% and Au s 16%) | 0.0002, 0.0077, 0.0884 | 0.0002 | 0.0079 | 0.0899 | allowed |
| 3.883 | V6 (Cl p 39%, Au d 25% and Tl s 19%) | C1 (Au d 27%, Tl p 22% and Cl p 21%) | 0.0257, 0.0059, 0.0008 | 0.0262 | 0.0060 | 0.0008 | weak |
| 3.931 | V3 (Au d 52%, Cl p 20% and Tl s 11%) | C2 (Au d 22%, Cl p 18%, Tl p 18% and Au s 16%) | 0.0672, 0.1821, 0.0121 | 0.0693 | 0.1879 | 0.0125 | allowed |
| 3.935 | V7 (Au d 57% and Cl p 36%) | C1 (Au d 27%, Tl p 22% and Cl p 21%) | 0.0007, 0.0014, 0.0005 | 0.0008 | 0.0014 | 0.0005 | weak |

At (0, 0, 0.333):

| ΔE (eV) | From | To | r² along x, y, z (Å²) | f along x | f along y | f along z | Kind |
| --- | --- | --- | --- | --- | --- | --- | --- |
| 3.119 | V1 (Tl s 31%, Au d 30%, F p 22% and Cl p 10%) | C1 (Au d 26%, Tl p 23% and Cl p 20%) | 0.0318, 0.1385, 0.0719 | 0.0260 | 0.1134 | 0.0588 | allowed |
| 3.470 | V1 (Tl s 31%, Au d 30%, F p 22% and Cl p 10%) | C2 (Au d 27%, Cl p 22%, Au s 16% and Tl p 14%) | 0.1534, 0.0238, 0.0034 | 0.1397 | 0.0216 | 0.0031 | allowed |
| 3.521 | V2 (Tl s 33%, Cl p 29%, Au d 19% and F p 13%) | C1 (Au d 26%, Tl p 23% and Cl p 20%) | 0.0560, 0.0035, 0.0152 | 0.0517 | 0.0032 | 0.0141 | allowed |
| 3.579 | V1 (Tl s 31%, Au d 30%, F p 22% and Cl p 10%) | C3 (Au d 23%, Cl p 20%, Au s 17% and Tl p 16%) | 0.1244, 0.0115, 0.0235 | 0.1169 | 0.0108 | 0.0221 | allowed |
| 3.616 | V3 (Au d 43%, Cl p 24% and Tl s 17%) | C1 (Au d 26%, Tl p 23% and Cl p 20%) | 0.0922, 0.0008, 0.0540 | 0.0875 | 0.0008 | 0.0512 | allowed |
| 3.717 | V4 (Au d 32%, Cl p 27% and Tl s 24%) | C1 (Au d 26%, Tl p 23% and Cl p 20%) | 0.1003, 0.0026, 0.0123 | 0.0979 | 0.0026 | 0.0120 | allowed |
| 3.751 | V1 (Tl s 31%, Au d 30%, F p 22% and Cl p 10%) | C4 (Au d 24%, Cl p 21%, Au s 18% and Tl p 11%) | 0.0467, 0.0752, 0.0669 | 0.0459 | 0.0740 | 0.0658 | allowed |
| 3.815 | V5 (Au d 46%, Cl p 30% and Tl s 10%) | C1 (Au d 26%, Tl p 23% and Cl p 20%) | 0.1227, 0.0084, 0.0282 | 0.1229 | 0.0084 | 0.0282 | allowed |
| 3.872 | V1 (Tl s 31%, Au d 30%, F p 22% and Cl p 10%) | C5 (Au d 24%, Cl p 23%, Au s 19% and Tl p 11%) | 0.1120, 0.0026, 0.0239 | 0.1138 | 0.0026 | 0.0243 | allowed |
| 3.872 | V2 (Tl s 33%, Cl p 29%, Au d 19% and F p 13%) | C2 (Au d 27%, Cl p 22%, Au s 16% and Tl p 14%) | 0.0142, 0.0069, 0.0173 | 0.0144 | 0.0070 | 0.0176 | weak |
| 3.894 | V6 (Cl p 39%, Tl s 26%, F p 14% and Au d 14%) | C1 (Au d 26%, Tl p 23% and Cl p 20%) | 0.0147, 0.0017, 0.0074 | 0.0150 | 0.0017 | 0.0076 | weak |
| 3.942 | V7 (Au d 58% and Cl p 35%) | C1 (Au d 26%, Tl p 23% and Cl p 20%) | 0.0009, 0.0078, 0.0090 | 0.0010 | 0.0081 | 0.0093 | weak |

At (0, 0.5, 0.333):

| ΔE (eV) | From | To | r² along x, y, z (Å²) | f along x | f along y | f along z | Kind |
| --- | --- | --- | --- | --- | --- | --- | --- |
| 3.160 | V1 (Tl s 32%, Au d 30% and F p 21%) | C1 (Au d 27%, Tl p 22% and Cl p 21%) | 0.0472, 0.1181, 0.0748 | 0.0392 | 0.0979 | 0.0621 | allowed |
| 3.493 | V1 (Tl s 32%, Au d 30% and F p 21%) | C2 (Au d 26%, Cl p 20%, Tl p 16% and Au s 15%) | 0.2122, 0.0113, 0.0049 | 0.1945 | 0.0103 | 0.0045 | allowed |
| 3.555 | V2 (Tl s 33%, Cl p 30%, Au d 18% and F p 12%) | C1 (Au d 27%, Tl p 22% and Cl p 21%) | 0.0228, 0.0176, 0.0069 | 0.0213 | 0.0164 | 0.0064 | weak |
| 3.590 | V3 (Au d 45%, Cl p 23% and Tl s 16%) | C1 (Au d 27%, Tl p 22% and Cl p 21%) | 0.1685, 0.0200, 0.0901 | 0.1588 | 0.0189 | 0.0849 | allowed |
| 3.674 | V1 (Tl s 32%, Au d 30% and F p 21%) | C3 (Au d 26%, Cl p 22%, Au s 18% and Tl p 13%) | 0.0111, 0.0146, 0.0336 | 0.0107 | 0.0141 | 0.0324 | weak |
| 3.695 | V4 (Cl p 29%, Tl s 27%, Au d 26% and F p 11%) | C1 (Au d 27%, Tl p 22% and Cl p 21%) | 0.0224, 0.0102, 0.0016 | 0.0217 | 0.0099 | 0.0015 | weak |
| 3.780 | V5 (Au d 42%, Cl p 31% and Tl s 10%) | C1 (Au d 27%, Tl p 22% and Cl p 21%) | 0.1015, 0.0153, 0.0120 | 0.1007 | 0.0152 | 0.0119 | allowed |
| 3.856 | V6 (Cl p 36%, Tl s 24%, Au d 20% and F p 14%) | C1 (Au d 27%, Tl p 22% and Cl p 21%) | 0.0286, 0.0216, 0.0026 | 0.0289 | 0.0219 | 0.0026 | weak |
| 3.860 | V1 (Tl s 32%, Au d 30% and F p 21%) | C4 (Au d 25%, Cl p 23%, Au s 18% and Tl p 11%) | 0.1711, 0.0689, 0.0557 | 0.1734 | 0.0698 | 0.0564 | allowed |
| 3.889 | V2 (Tl s 33%, Cl p 30%, Au d 18% and F p 12%) | C2 (Au d 26%, Cl p 20%, Tl p 16% and Au s 15%) | 0.0124, 0.0169, 0.0286 | 0.0127 | 0.0172 | 0.0292 | weak |
| 3.924 | V3 (Au d 45%, Cl p 23% and Tl s 16%) | C2 (Au d 26%, Cl p 20%, Tl p 16% and Au s 15%) | 0.0267, 0.0096, 0.0062 | 0.0276 | 0.0099 | 0.0064 | weak |
| 3.933 | V7 (Au d 57% and Cl p 35%) | C1 (Au d 27%, Tl p 22% and Cl p 21%) | 0.0037, 0.0044, 0.0057 | 0.0038 | 0.0045 | 0.0059 | weak |

The lowest transition, at Γ, goes from Au d 30%, Tl s 30%, F p 22% and Cl p 10% to Au d 27%, Tl p 22% and Cl p 21%. It is allowed, with f = 0.103 along y.

#### The spectrum

These are rows of VASP's imaginary part, every 0.1 eV and then every 0.5, on the 2×2×3 mesh, from just under the gap, before any shift.

```
  frequency dependent IMAGINARY DIELECTRIC FUNCTION (independent particle, no local field effects) density-density
     E(ev)      X         Y         Z        XY        YZ        ZX
    2.900000    0.000000    0.000000    0.000000    0.000000    0.000000    0.000000
    3.000000    0.000000    0.000000    0.000000    0.000000    0.000000    0.000000
    3.100000    0.000000    0.000000    0.000000    0.000000    0.000000    0.000000
    3.200000    0.001408    0.012460    0.008049   -0.003130   -0.009939    0.002627
    3.300000    0.000000    0.000000    0.000000    0.000000    0.000000    0.000000
    3.400000    0.000000    0.000000    0.000000    0.000000    0.000000    0.000000
    3.500000    2.594897    0.127095    0.167626    0.122788   -0.040225    0.489852
    3.600000    2.540682    0.261762    1.008880    0.348320    0.209286    1.478012
    3.700000    2.063200    0.092226    0.411028    0.027706    0.006638    0.846945
    3.800000    2.587085    0.571280    0.671617   -0.249416   -0.527167    0.633263
    3.900000    0.970786    0.280026    0.278378    0.263735   -0.147348    0.162451
    4.000000    0.941022    0.354203    0.352511   -0.141036    0.107579    0.132565
    4.100000    0.661593    0.638238    0.771060   -0.364895   -0.329747    0.414293
    4.200000    0.537025    0.368732    1.052145    0.097657   -0.179342   -0.022720
    4.300000    1.573070    0.790288    1.500798   -0.213401    0.291090   -0.801933
    4.400000    1.108611    0.912632    0.800332    0.061741   -0.343329    0.180467
    4.500000    1.266235    0.919080    0.912830    0.056444   -0.156391   -0.151157
    4.600000    0.508811    0.501021    0.504384    0.003332    0.102238    0.124468
    4.700000    1.034820    1.586646    0.894298    0.378892   -0.445171   -0.316944
    4.800000    1.566863    1.700084    1.476891    0.504973   -0.502041   -0.349775
    4.900000    1.264543    0.979758    1.631860    0.236977   -0.156788    0.166121
    5.000000    1.745218    1.536524    1.341361   -0.275123   -0.308726    0.139590
    5.100000    1.772119    1.446825    1.904151    0.135387   -0.428903   -0.418229
    5.200000    2.245699    3.078746    1.997697    0.668455    0.021386   -0.431930
    5.300000    1.586708    1.802350    1.747947   -0.067428   -0.173758   -0.200311
    5.400000    1.426694    1.794080    2.046574    0.147264   -0.030740    0.116372
    5.500000    2.022200    3.048284    2.336542    0.224272    0.013311    0.027220
    5.600000    1.755270    2.320494    1.985694    0.149876    0.200354    0.029260
    5.700000    2.031495    2.790396    2.366967    0.018208    0.356538   -0.009488
    5.800000    2.157060    2.387898    1.992901    0.284568    0.111770   -0.087484
    5.900000    3.355951    2.999426    2.317416    0.549188    0.014836   -0.236814
    6.000000    3.324829    3.211493    2.819965    0.047841    0.222101    0.135190
    6.100000    2.637628    3.495920    3.009006    0.105268   -0.008176    0.198232
    6.200000    5.961041    3.593094    5.733277    1.129373   -0.323855   -2.731108
    6.300000    3.058433    2.550956    2.964254    0.131653    0.177370    0.157535
    6.400000    2.827257    3.807859    3.915897    0.639121    0.954613    0.604499
    6.500000    2.168734    2.275167    2.484636    0.066873    0.250406   -0.046466
    6.600000    3.660541    1.844484    3.253623    0.183274    0.085534   -0.668829
    6.700000    2.802105    4.186017    3.190404    0.671238    0.522790    0.150096
    6.800000    2.592471    5.128886    3.408360    0.483504    0.277593    0.761501
    6.900000    2.128660    2.909044    2.984886   -0.054594   -0.153344   -0.213911
    7.000000    2.181621    2.523046    3.157390   -0.051401   -0.061866    0.196608
    7.100000    1.930437    2.105684    2.210850   -0.063012   -0.113544    0.306871
    7.200000    2.294598    2.810657    2.930029    0.006934    0.138769   -0.067864
    7.300000    2.768573    2.145233    3.009799   -0.257189   -0.165478    0.749137
    7.400000    2.946734    2.901942    5.668116    0.257680    0.970974    0.720117
    7.500000    2.653106    2.046496    2.610391   -0.078768    0.023470   -0.376565
    7.600000    2.187684    1.695805    2.667169   -0.116072    0.089154    0.251640
    7.700000    2.346761    1.726005    2.536345   -0.128348    0.004775   -0.237919
    7.800000    1.775733    1.783562    2.132680   -0.053319    0.294483    0.150750
    7.900000    2.002825    1.926531    2.435956    0.086722   -0.111488    0.027124
    8.000000    1.775525    1.801892    2.084486   -0.056061    0.058377   -0.297228
    8.100000    1.868426    1.659472    2.079408    0.074744    0.143638    0.033385
    8.200000    2.131899    1.863538    2.278870    0.007493    0.031543    0.121095
    8.300000    2.338162    1.729707    2.153798   -0.047395    0.009031    0.050039
    8.400000    1.904656    1.804266    2.284576    0.016061    0.049258   -0.085557
    8.500000    1.934241    1.946549    2.247517   -0.011267   -0.119325   -0.062508
    8.600000    1.866499    2.164303    2.142962   -0.022402    0.037384    0.115898
    8.700000    1.769824    2.460954    1.961026    0.179057   -0.144882   -0.034851
    8.800000    1.789037    1.734673    2.228179    0.080561    0.052484    0.042996
    8.900000    1.686745    2.284500    2.331527    0.334003    0.007116   -0.142058
    9.000000    1.779807    1.957061    2.003577    0.054297    0.205527   -0.134794
    9.100000    1.751108    2.150836    1.969918    0.052218    0.028569   -0.007056
    9.200000    1.776088    2.083137    2.226564   -0.078347    0.050161   -0.059169
    9.300000    1.774414    1.895329    1.777893   -0.075831    0.152031   -0.140115
    9.400000    1.963848    1.919402    2.081908    0.045863   -0.018266   -0.130650
    9.500000    2.099276    1.884502    1.980255    0.041303    0.041090   -0.328329
    9.600000    1.868618    2.267245    2.839114    0.050018    0.642504    0.130939
    9.700000    3.126774    2.373083    2.259753    0.628620   -0.206951   -0.574348
    9.800000    2.299156    1.918410    1.865049    0.002513    0.059079   -0.008769
    9.900000    1.841388    1.910791    1.866928    0.000954    0.016134   -0.001543
   10.000000    1.786600    1.829083    2.015668    0.009806   -0.019039    0.000705
   10.100000    1.695677    1.843355    1.912764    0.021199   -0.072974   -0.030307
   10.200000    2.110197    1.842967    2.041207   -0.062175   -0.001739   -0.024241
   10.300000    1.901032    1.841250    2.214238   -0.031439   -0.115281    0.093949
   10.400000    1.913068    1.935415    1.749154   -0.060264   -0.100941    0.132277
   10.500000    1.826887    2.027361    2.043035   -0.010472   -0.069175    0.167104
   10.600000    1.944130    1.815382    1.725336    0.026612   -0.096581    0.093172
   10.700000    2.088736    1.935488    1.883678   -0.012233   -0.024408    0.101458
   10.800000    1.902118    1.948517    2.031163    0.063249    0.085753    0.043348
   10.900000    1.895662    1.857590    1.890844    0.059224   -0.025862    0.158381
   11.000000    1.958173    1.819324    1.857177   -0.076700   -0.048817    0.105119
   11.100000    1.874134    1.768108    1.552255    0.029784    0.036132    0.059656
   11.200000    1.944537    1.715320    1.875601   -0.037740   -0.090543    0.032928
   11.300000    1.953280    1.792284    1.774510   -0.039205   -0.136731    0.103953
   11.400000    2.148279    1.891033    2.127165    0.113973   -0.109859    0.085869
   11.500000    1.813064    1.829754    1.743479    0.023272   -0.117040    0.116384
   11.600000    1.877882    1.908796    1.788547    0.119399   -0.071132    0.040220
   11.700000    1.970138    1.922419    1.837353    0.007796   -0.047350    0.129564
   11.800000    1.735567    1.745993    1.804743   -0.010361   -0.100596    0.100954
   11.900000    1.920199    2.148620    1.999960    0.076933   -0.113389    0.112796
   12.000000    1.884380    2.047301    1.768985   -0.110862    0.026207    0.055972
   12.100000    1.912634    1.574686    1.898454    0.060999    0.008747    0.118448
   12.200000    1.773453    1.788396    1.728624   -0.043344    0.027960    0.106874
   12.300000    1.779411    1.820408    1.699439   -0.065202   -0.021528    0.146868
   12.400000    1.814806    1.821827    1.688768   -0.147838   -0.112857    0.096235
   12.500000    1.936167    1.649345    1.684227   -0.103710   -0.097163    0.067934
   12.600000    1.568239    1.590483    1.612592   -0.125165   -0.052741    0.029426
   12.700000    1.769335    1.643290    1.652404    0.002021    0.005043    0.004978
   12.800000    1.703272    1.571278    1.503415    0.048652   -0.016686   -0.013547
   12.900000    1.532346    1.441020    1.287226    0.047347   -0.037880    0.033739
   13.000000    1.689060    1.896148    1.514325   -0.111632   -0.107991   -0.014788
   13.100000    1.703504    1.841222    1.867920   -0.093879   -0.047724    0.003983
   13.500000    1.702156    1.987170    1.608415   -0.192974   -0.043801   -0.008086
   14.000000    2.092568    2.370925    1.944261   -0.066237   -0.075218    0.076527
   14.500000    2.162842    1.825006    1.874577    0.109223   -0.017880   -0.169057
   15.000000    2.110455    1.829065    1.934735    0.108666   -0.044926   -0.011813
   15.500000    1.573968    1.411929    1.616040    0.037428    0.037581   -0.127017
   16.000000    1.679984    1.669039    1.808351   -0.002533    0.133023   -0.114666
   16.500000    1.560880    1.595336    1.512838   -0.099897   -0.055844   -0.050719
   17.000000    1.401687    1.292549    1.411144   -0.086210    0.042182    0.000859
   17.500000    1.394700    1.431486    1.463520    0.057450    0.048304    0.074085
   18.000000    1.406007    1.329769    1.349636   -0.113387   -0.010182   -0.029914
   18.500000    1.211224    1.278655    1.338509   -0.014791    0.004218   -0.044925
   19.000000    1.315251    1.303036    1.341248    0.041812    0.154347    0.017018
   19.500000    1.273005    1.283074    1.207831   -0.002463    0.029158    0.060994
   20.000000    1.160339    1.305144    1.002168   -0.062975   -0.000642    0.041001
   20.500000    0.993399    0.976861    0.935329   -0.000462    0.017355    0.043720
   21.000000    0.923583    1.014310    0.947991   -0.003148    0.014498    0.029090
   21.500000    0.936196    1.015905    0.896565   -0.007016   -0.039988    0.024862
   22.000000    0.897667    0.879329    0.810312   -0.027457    0.012232   -0.042619
   22.500000    0.826208    0.840989    0.817805   -0.016619   -0.013966   -0.054798
```

Every transition under 30 eV was moved up by the 0.679 eV that brings the gap to HSE06's, with its dipole kept, and ε₁ was found again. That takes the mean static permittivity from 3.22 to 3.05, with principal values from 2.98 to 3.11.

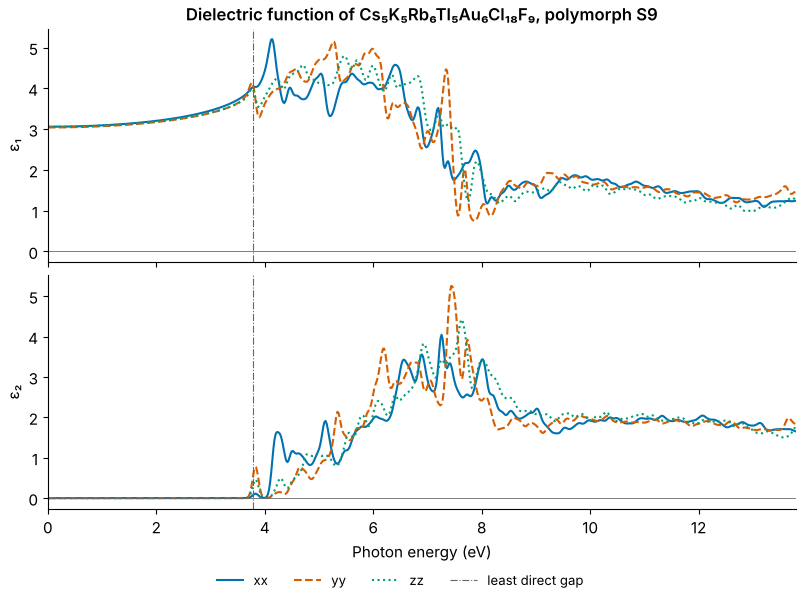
The real (top) and imaginary (bottom) diagonal parts of the dielectric tensor from independent transitions in r²SCAN+rVV10, moved up by 0.68 eV to HSE06's gap, smoothed by 0.05 eV.

The table gives the tensor that results, in the axes above, each value as a mean over 0.02 eV. The complex index is n + ik = √ε, the absorption coefficient is α = 4πk/λ, and the reflectance face on is |(√ε − 1)/(√ε + 1)|². In the table n, k and α are those of the mean of the tensor's diagonal, and R is the mean over its three principal polarisations.

| Energy (eV) | ε₁ xx | ε₁ yy | ε₁ zz | ε₁ xy | ε₁ xz | ε₁ yz | ε₂ xx | ε₂ yy | ε₂ zz | ε₂ xy | ε₂ xz | ε₂ yz | n | k | α (1/µm) | R (%) |
| --- | --- | --- | --- | --- | --- | --- | --- | --- | --- | --- | --- | --- | --- | --- | --- | --- |
| 0.0 | 3.06 | 3.04 | 3.05 | 0.06 | 0.03 | -0.01 | 0.00 | 0.00 | 0.00 | 0.00 | 0.00 | 0.00 | 1.747 | 0.000 | 0.00 | 7.4 |
| 0.5 | 3.07 | 3.05 | 3.06 | 0.06 | 0.03 | -0.01 | 0.00 | 0.00 | 0.00 | 0.00 | 0.00 | 0.00 | 1.749 | 0.000 | 0.00 | 7.4 |
| 1.0 | 3.09 | 3.07 | 3.09 | 0.06 | 0.03 | -0.02 | 0.00 | 0.00 | 0.00 | 0.00 | 0.00 | 0.00 | 1.756 | 0.000 | 0.00 | 7.5 |
| 1.5 | 3.14 | 3.11 | 3.13 | 0.06 | 0.03 | -0.02 | 0.00 | 0.00 | 0.00 | 0.00 | 0.00 | 0.00 | 1.767 | 0.000 | 0.00 | 7.7 |
| 2.0 | 3.20 | 3.17 | 3.19 | 0.06 | 0.03 | -0.02 | 0.00 | 0.00 | 0.00 | 0.00 | 0.00 | 0.00 | 1.785 | 0.000 | 0.00 | 7.9 |
| 2.5 | 3.30 | 3.26 | 3.27 | 0.06 | 0.04 | -0.03 | 0.00 | 0.00 | 0.00 | 0.00 | 0.00 | 0.00 | 1.811 | 0.000 | 0.00 | 8.3 |
| 2.8 | 3.39 | 3.34 | 3.35 | 0.07 | 0.05 | -0.04 | 0.00 | 0.00 | 0.00 | 0.00 | 0.00 | 0.00 | 1.832 | 0.000 | 0.00 | 8.6 |
| 2.9 | 3.42 | 3.36 | 3.37 | 0.07 | 0.05 | -0.04 | 0.00 | 0.00 | 0.00 | 0.00 | 0.00 | 0.00 | 1.840 | 0.000 | 0.00 | 8.7 |
| 3.0 | 3.45 | 3.40 | 3.40 | 0.07 | 0.06 | -0.05 | 0.00 | 0.00 | 0.00 | 0.00 | 0.00 | 0.00 | 1.849 | 0.000 | 0.00 | 8.9 |
| 3.1 | 3.49 | 3.43 | 3.44 | 0.07 | 0.06 | -0.05 | 0.00 | 0.00 | 0.00 | 0.00 | 0.00 | 0.00 | 1.859 | 0.000 | 0.00 | 9.0 |
| 3.2 | 3.54 | 3.47 | 3.48 | 0.07 | 0.07 | -0.06 | 0.00 | 0.00 | 0.00 | 0.00 | 0.00 | 0.00 | 1.870 | 0.000 | 0.00 | 9.2 |
| 3.3 | 3.59 | 3.52 | 3.52 | 0.07 | 0.08 | -0.07 | 0.00 | 0.00 | 0.00 | 0.00 | 0.00 | 0.00 | 1.882 | 0.000 | 0.00 | 9.4 |
| 3.4 | 3.65 | 3.57 | 3.57 | 0.06 | 0.09 | -0.08 | 0.00 | 0.00 | 0.00 | 0.00 | 0.00 | 0.00 | 1.896 | 0.000 | 0.00 | 9.6 |
| 3.5 | 3.72 | 3.63 | 3.63 | 0.06 | 0.10 | -0.10 | 0.00 | 0.00 | 0.00 | 0.00 | 0.00 | 0.00 | 1.913 | 0.000 | 0.00 | 9.8 |
| 3.6 | 3.80 | 3.73 | 3.70 | 0.05 | 0.12 | -0.14 | 0.00 | 0.00 | 0.00 | 0.00 | 0.00 | 0.00 | 1.934 | 0.000 | 0.00 | 10.1 |
| 3.7 | 3.91 | 3.90 | 3.83 | 0.02 | 0.17 | -0.23 | 0.00 | 0.00 | 0.00 | 0.00 | 0.00 | 0.00 | 1.969 | 0.000 | 0.00 | 10.6 |
| 3.8 | 4.16 | 4.89 | 4.45 | -0.25 | 0.40 | -0.95 | 0.12 | 0.78 | 0.44 | -0.24 | 0.19 | -0.58 | 2.124 | 0.105 | 4.06 | 13.0 |
| 3.9 | 4.08 | 3.22 | 3.49 | 0.26 | 0.04 | 0.37 | 0.00 | 0.00 | 0.00 | 0.00 | 0.00 | 0.00 | 1.896 | 0.000 | 0.00 | 9.5 |
| 4.0 | 4.38 | 3.64 | 3.80 | 0.18 | 0.17 | 0.10 | 0.00 | 0.00 | 0.00 | 0.00 | 0.00 | 0.00 | 1.986 | 0.000 | 0.00 | 10.9 |
| 4.1 | 5.09 | 3.84 | 4.01 | 0.20 | 0.34 | 0.03 | 0.01 | 0.00 | 0.00 | 0.00 | 0.00 | 0.00 | 2.077 | 0.001 | 0.04 | 12.2 |
| 4.2 | 4.13 | 3.96 | 4.22 | 0.10 | 0.36 | 0.01 | 2.38 | 0.16 | 0.33 | 0.20 | 0.62 | 0.01 | 2.039 | 0.235 | 10.01 | 12.8 |
| 4.3 | 3.12 | 3.95 | 3.71 | -0.11 | -0.51 | -0.17 | 3.09 | 0.29 | 1.33 | 0.41 | 1.89 | 0.25 | 1.938 | 0.405 | 17.64 | 14.5 |
| 4.4 | 3.05 | 4.20 | 3.96 | 0.09 | -0.62 | -0.17 | 0.60 | 0.02 | 0.12 | 0.00 | 0.25 | 0.00 | 1.934 | 0.064 | 2.86 | 10.3 |
| 4.5 | 3.30 | 4.28 | 4.19 | 0.29 | -0.39 | 0.08 | 1.76 | 0.47 | 0.50 | 0.03 | 0.29 | -0.40 | 1.994 | 0.228 | 10.39 | 12.1 |
| 4.6 | 3.96 | 4.79 | 4.46 | -0.35 | -0.12 | 0.04 | 1.04 | 0.44 | 0.37 | 0.13 | 0.17 | -0.14 | 2.104 | 0.146 | 6.79 | 12.9 |
| 4.7 | 3.75 | 4.33 | 4.74 | 0.00 | 0.04 | -0.21 | 0.90 | 0.53 | 0.53 | -0.17 | 0.19 | 0.04 | 2.073 | 0.158 | 7.53 | 12.4 |
| 4.8 | 3.84 | 4.11 | 4.24 | 0.41 | -0.46 | 0.06 | 0.53 | 0.32 | 0.61 | -0.06 | 0.23 | -0.13 | 2.019 | 0.120 | 5.84 | 11.6 |
| 4.9 | 4.18 | 4.53 | 4.04 | 0.29 | -0.49 | 0.17 | 0.65 | 0.38 | 0.77 | 0.17 | -0.03 | -0.18 | 2.067 | 0.145 | 7.19 | 12.3 |
| 5.0 | 4.04 | 4.64 | 3.90 | 0.38 | 0.43 | -0.30 | 0.63 | 0.34 | 0.66 | 0.07 | -0.06 | 0.00 | 2.052 | 0.133 | 6.75 | 12.0 |
| 5.1 | 4.71 | 4.61 | 4.29 | 0.44 | -0.06 | 0.07 | 2.86 | 0.75 | 1.11 | 0.26 | 0.77 | -0.16 | 2.161 | 0.363 | 18.78 | 15.0 |
| 5.2 | 3.29 | 4.97 | 4.12 | 0.36 | -0.48 | -0.04 | 1.31 | 1.04 | 0.96 | 0.10 | -0.17 | -0.06 | 2.048 | 0.269 | 14.18 | 12.4 |
| 5.3 | 3.76 | 6.30 | 4.32 | 0.14 | -0.30 | -0.32 | 0.74 | 1.37 | 0.60 | 0.10 | -0.03 | -0.09 | 2.199 | 0.205 | 11.03 | 14.1 |
| 5.4 | 4.01 | 4.09 | 4.65 | 0.12 | -0.03 | -0.03 | 0.89 | 1.30 | 0.75 | 0.21 | -0.09 | -0.42 | 2.075 | 0.237 | 12.96 | 12.8 |
| 5.5 | 3.75 | 4.12 | 4.68 | -0.10 | 0.08 | 0.28 | 1.15 | 1.62 | 1.27 | 0.33 | -0.08 | -0.28 | 2.071 | 0.325 | 18.11 | 13.2 |
| 5.6 | 4.55 | 4.86 | 4.33 | -0.06 | -0.21 | 0.45 | 1.22 | 1.13 | 1.17 | 0.13 | -0.09 | -0.21 | 2.157 | 0.272 | 15.43 | 14.1 |
| 5.7 | 4.13 | 4.78 | 5.00 | 0.25 | -0.35 | 0.28 | 1.89 | 2.04 | 1.69 | -0.39 | -0.08 | -0.33 | 2.196 | 0.427 | 24.68 | 15.6 |
| 5.8 | 3.96 | 4.70 | 4.43 | 0.38 | -0.15 | 0.56 | 2.22 | 1.45 | 1.97 | 0.33 | -0.25 | -0.16 | 2.135 | 0.440 | 25.88 | 14.9 |
| 5.9 | 4.03 | 4.46 | 4.03 | -0.02 | 0.35 | 0.59 | 1.82 | 2.21 | 1.47 | 0.52 | -0.17 | 0.10 | 2.090 | 0.439 | 26.24 | 14.2 |
| 6.0 | 4.29 | 5.63 | 4.83 | 0.25 | 0.32 | 0.79 | 1.77 | 2.72 | 2.06 | 0.17 | -0.04 | 0.10 | 2.269 | 0.481 | 29.27 | 16.7 |
| 6.1 | 4.10 | 5.36 | 4.18 | 0.04 | -0.09 | 0.70 | 2.05 | 2.53 | 2.66 | 0.21 | -0.12 | 0.15 | 2.202 | 0.548 | 33.90 | 16.5 |
| 6.2 | 3.93 | 4.35 | 3.77 | 0.18 | -0.10 | 0.51 | 1.97 | 4.20 | 2.27 | 0.22 | 0.12 | 0.12 | 2.112 | 0.666 | 41.83 | 16.5 |
| 6.3 | 4.44 | 3.43 | 4.33 | 0.00 | -0.10 | 0.38 | 2.18 | 2.32 | 2.01 | -0.09 | -0.05 | 0.23 | 2.083 | 0.520 | 33.21 | 14.8 |
| 6.4 | 4.87 | 3.76 | 4.16 | 0.44 | -0.18 | 0.35 | 2.81 | 3.49 | 3.57 | 0.04 | -0.05 | 0.46 | 2.196 | 0.749 | 48.57 | 18.6 |
| 6.5 | 4.88 | 3.69 | 4.37 | 0.51 | 0.01 | 0.16 | 3.63 | 3.22 | 2.53 | 0.18 | -0.19 | 0.32 | 2.196 | 0.712 | 46.90 | 18.0 |
| 6.6 | 3.36 | 3.51 | 4.09 | -0.14 | 0.21 | 0.02 | 3.41 | 3.28 | 2.61 | 0.51 | -0.11 | 0.14 | 2.055 | 0.755 | 50.50 | 17.2 |
| 6.7 | 3.09 | 3.45 | 4.01 | -0.18 | -0.23 | -0.09 | 2.97 | 3.87 | 2.73 | -0.28 | -0.18 | 0.08 | 2.033 | 0.785 | 53.29 | 17.2 |
| 6.8 | 3.45 | 2.84 | 4.21 | 0.29 | -0.24 | 0.29 | 2.29 | 3.62 | 2.91 | 0.08 | 0.04 | 0.14 | 2.008 | 0.732 | 50.42 | 16.4 |
| 6.9 | 2.41 | 2.01 | 3.44 | -0.51 | 0.90 | 0.25 | 3.36 | 2.68 | 3.27 | 0.38 | -0.23 | -0.08 | 1.828 | 0.848 | 59.32 | 17.0 |
| 7.0 | 2.45 | 3.21 | 3.20 | 0.04 | -0.02 | 0.39 | 2.89 | 3.17 | 3.26 | 0.22 | 0.10 | 0.68 | 1.903 | 0.817 | 57.95 | 16.2 |
| 7.1 | 2.84 | 2.19 | 2.75 | 0.04 | -0.38 | -0.25 | 2.55 | 2.44 | 3.00 | 0.16 | 0.01 | 0.09 | 1.777 | 0.750 | 53.94 | 14.2 |
| 7.2 | 3.98 | 2.98 | 3.94 | 0.25 | -0.87 | -0.33 | 2.44 | 2.18 | 2.72 | 0.05 | -0.15 | 0.09 | 2.002 | 0.612 | 44.64 | 14.7 |
| 7.3 | 0.68 | 4.18 | 2.76 | -0.24 | 0.85 | 0.54 | 2.02 | 2.04 | 2.93 | -0.14 | -0.17 | 0.21 | 1.729 | 0.673 | 49.81 | 15.4 |
| 7.4 | 3.01 | 5.22 | 3.43 | 0.47 | 0.39 | 0.15 | 4.00 | 5.78 | 3.47 | 1.15 | -0.16 | 0.13 | 2.210 | 0.999 | 74.94 | 21.4 |
| 7.5 | 1.92 | 1.87 | 3.02 | -0.45 | -0.52 | -0.55 | 2.94 | 5.74 | 4.11 | 0.79 | 0.62 | -0.06 | 1.884 | 1.132 | 86.02 | 21.4 |
| 7.6 | 2.17 | 0.74 | 4.38 | -0.19 | 0.16 | 0.55 | 2.62 | 2.33 | 5.10 | -0.02 | -0.29 | 0.35 | 1.813 | 0.924 | 71.16 | 18.0 |
| 7.7 | 2.61 | 3.49 | 2.27 | 0.75 | 0.40 | 0.63 | 2.50 | 3.59 | 4.85 | 0.41 | 0.28 | 0.55 | 1.921 | 0.949 | 74.05 | 18.4 |
| 7.8 | 2.51 | 1.30 | 1.62 | -0.42 | -0.07 | 0.00 | 2.33 | 2.76 | 2.61 | 0.20 | 0.33 | 0.12 | 1.573 | 0.816 | 64.49 | 14.3 |
| 7.9 | 3.09 | 0.69 | 2.53 | -0.62 | 0.01 | -0.24 | 2.73 | 2.47 | 2.90 | -0.01 | -0.04 | 0.18 | 1.662 | 0.812 | 65.01 | 15.9 |
| 8.0 | 2.66 | 1.24 | 2.10 | 0.09 | -0.92 | 0.00 | 3.69 | 2.33 | 3.96 | 0.05 | 0.02 | -0.21 | 1.715 | 0.970 | 78.66 | 17.9 |
| 8.1 | 1.02 | 0.98 | 0.98 | -0.30 | -0.05 | -0.28 | 2.58 | 2.65 | 3.07 | 0.18 | 0.44 | 0.38 | 1.402 | 0.987 | 80.99 | 16.8 |
| 8.2 | 1.50 | 0.82 | 1.66 | -0.24 | -0.19 | -0.09 | 2.94 | 2.14 | 3.59 | 0.04 | -0.45 | 0.05 | 1.501 | 0.962 | 79.97 | 16.4 |
| 8.3 | 1.28 | 1.38 | 1.13 | -0.24 | 0.01 | 0.01 | 2.03 | 1.64 | 3.74 | -0.15 | 0.12 | 0.20 | 1.421 | 0.869 | 73.11 | 13.7 |
| 8.4 | 1.32 | 1.55 | 1.36 | -0.12 | 0.21 | 0.06 | 2.25 | 1.81 | 2.75 | -0.05 | -0.16 | 0.28 | 1.429 | 0.794 | 67.59 | 12.4 |
| 8.5 | 2.09 | 1.74 | 1.65 | -0.13 | 0.20 | -0.27 | 2.15 | 1.91 | 2.86 | 0.08 | 0.21 | 0.20 | 1.545 | 0.746 | 64.28 | 12.2 |
| 8.6 | 1.58 | 1.60 | 1.14 | -0.05 | -0.23 | 0.06 | 2.22 | 2.05 | 3.05 | 0.05 | -0.02 | 0.19 | 1.461 | 0.835 | 72.79 | 13.5 |
| 8.7 | 1.62 | 1.63 | 1.44 | -0.01 | 0.11 | 0.02 | 2.12 | 2.31 | 2.38 | 0.06 | -0.21 | 0.15 | 1.469 | 0.772 | 68.09 | 12.2 |
| 8.8 | 1.72 | 1.57 | 1.47 | 0.02 | 0.03 | -0.14 | 2.03 | 1.80 | 2.32 | 0.09 | -0.05 | 0.08 | 1.445 | 0.710 | 63.34 | 10.9 |
| 8.9 | 1.61 | 1.68 | 1.37 | -0.04 | 0.12 | -0.02 | 2.36 | 1.95 | 2.33 | 0.18 | 0.05 | 0.16 | 1.459 | 0.758 | 68.42 | 11.9 |
| 9.0 | 1.69 | 1.64 | 1.46 | -0.02 | -0.07 | -0.11 | 2.13 | 1.96 | 2.21 | 0.02 | 0.17 | 0.02 | 1.455 | 0.722 | 65.88 | 11.2 |
| 9.1 | 1.31 | 1.58 | 1.42 | -0.16 | -0.13 | -0.15 | 1.84 | 1.62 | 2.09 | 0.02 | -0.06 | -0.08 | 1.374 | 0.674 | 62.15 | 9.9 |
| 9.2 | 1.40 | 1.91 | 1.49 | 0.00 | -0.01 | 0.05 | 1.80 | 1.80 | 2.19 | 0.08 | 0.01 | 0.05 | 1.432 | 0.674 | 62.87 | 10.2 |
| 9.3 | 1.44 | 1.78 | 1.44 | 0.02 | -0.10 | -0.12 | 1.56 | 1.75 | 1.83 | 0.09 | 0.00 | 0.01 | 1.390 | 0.617 | 58.18 | 8.8 |
| 9.4 | 1.54 | 1.52 | 1.65 | -0.12 | -0.09 | 0.06 | 1.62 | 1.92 | 1.92 | 0.10 | -0.10 | -0.06 | 1.410 | 0.646 | 61.54 | 9.4 |
| 9.5 | 1.89 | 1.96 | 1.53 | 0.00 | -0.10 | -0.02 | 1.77 | 1.70 | 2.09 | 0.11 | -0.01 | 0.02 | 1.478 | 0.628 | 60.45 | 9.7 |
| 9.6 | 1.77 | 1.65 | 1.55 | -0.31 | -0.08 | 0.09 | 1.62 | 1.88 | 2.25 | 0.14 | -0.14 | 0.10 | 1.448 | 0.662 | 64.44 | 10.1 |
| 9.7 | 1.84 | 1.76 | 1.45 | -0.19 | -0.09 | -0.08 | 1.83 | 1.91 | 1.98 | 0.08 | -0.10 | 0.07 | 1.453 | 0.655 | 64.39 | 10.0 |
| 9.8 | 1.79 | 1.67 | 1.54 | -0.17 | -0.06 | -0.04 | 2.12 | 2.27 | 2.19 | -0.02 | -0.12 | 0.14 | 1.487 | 0.737 | 73.23 | 11.6 |
| 9.9 | 1.93 | 1.66 | 1.44 | -0.05 | -0.10 | -0.10 | 1.70 | 1.98 | 2.06 | 0.01 | 0.00 | 0.06 | 1.453 | 0.658 | 66.04 | 10.1 |
| 10.0 | 1.84 | 1.65 | 1.55 | -0.10 | -0.05 | -0.03 | 2.01 | 2.03 | 1.82 | 0.02 | -0.32 | 0.10 | 1.458 | 0.670 | 67.87 | 10.1 |
| 10.1 | 1.69 | 1.64 | 1.57 | -0.10 | 0.05 | -0.04 | 1.92 | 1.93 | 1.99 | 0.00 | -0.20 | -0.06 | 1.445 | 0.674 | 68.99 | 10.2 |
| 10.2 | 1.72 | 1.78 | 1.53 | -0.18 | 0.14 | 0.00 | 1.95 | 1.88 | 1.88 | -0.05 | -0.20 | 0.00 | 1.451 | 0.656 | 67.79 | 9.9 |
| 10.3 | 1.77 | 1.64 | 1.28 | -0.03 | 0.12 | -0.30 | 1.92 | 2.02 | 2.28 | -0.03 | -0.09 | 0.23 | 1.442 | 0.718 | 74.99 | 11.3 |
| 10.4 | 1.34 | 1.37 | 1.38 | -0.26 | 0.22 | -0.15 | 1.81 | 1.81 | 1.87 | 0.00 | -0.05 | -0.01 | 1.349 | 0.678 | 71.45 | 10.0 |
| 10.5 | 1.49 | 1.58 | 1.48 | -0.06 | 0.22 | -0.13 | 2.21 | 1.87 | 1.86 | -0.09 | -0.09 | 0.00 | 1.417 | 0.699 | 74.39 | 10.5 |
| 10.6 | 1.57 | 1.59 | 1.51 | -0.01 | 0.16 | -0.12 | 1.99 | 1.84 | 2.03 | 0.01 | -0.04 | -0.06 | 1.425 | 0.686 | 73.72 | 10.3 |
| 10.7 | 1.70 | 1.62 | 1.53 | -0.06 | 0.14 | -0.09 | 1.92 | 1.91 | 1.87 | 0.02 | -0.07 | -0.01 | 1.434 | 0.663 | 71.87 | 9.9 |
| 10.8 | 1.75 | 1.64 | 1.63 | -0.07 | 0.15 | -0.06 | 1.78 | 1.85 | 2.09 | 0.07 | 0.00 | -0.02 | 1.450 | 0.657 | 71.92 | 9.9 |
| 10.9 | 1.62 | 1.63 | 1.48 | -0.13 | 0.18 | -0.11 | 1.91 | 1.81 | 2.02 | -0.05 | 0.01 | -0.02 | 1.423 | 0.672 | 74.25 | 10.1 |
| 11.0 | 1.65 | 1.62 | 1.33 | -0.10 | 0.21 | -0.13 | 1.85 | 1.76 | 2.04 | 0.00 | 0.11 | -0.02 | 1.407 | 0.669 | 74.56 | 9.9 |
| 11.1 | 1.66 | 1.57 | 1.57 | -0.09 | 0.20 | -0.02 | 2.04 | 1.83 | 1.96 | -0.12 | 0.11 | -0.02 | 1.436 | 0.677 | 76.13 | 10.2 |
| 11.2 | 1.66 | 1.56 | 1.35 | 0.01 | 0.12 | -0.11 | 1.91 | 2.01 | 2.02 | 0.02 | 0.13 | -0.06 | 1.418 | 0.698 | 79.19 | 10.5 |
| 11.3 | 1.64 | 1.47 | 1.43 | -0.05 | 0.13 | -0.04 | 2.11 | 1.82 | 1.94 | 0.03 | 0.12 | -0.02 | 1.412 | 0.694 | 79.50 | 10.3 |
| 11.4 | 1.40 | 1.54 | 1.46 | -0.10 | 0.06 | -0.08 | 1.88 | 1.94 | 1.86 | 0.00 | 0.11 | -0.14 | 1.389 | 0.681 | 78.72 | 10.0 |
| 11.5 | 1.41 | 1.46 | 1.30 | -0.07 | 0.15 | -0.14 | 1.90 | 2.01 | 1.90 | -0.03 | 0.09 | 0.00 | 1.375 | 0.705 | 82.21 | 10.5 |
| 11.6 | 1.45 | 1.41 | 1.33 | -0.06 | 0.03 | -0.11 | 2.04 | 2.03 | 2.06 | 0.02 | 0.13 | -0.11 | 1.392 | 0.735 | 86.40 | 11.1 |
| 11.7 | 1.45 | 1.50 | 1.39 | -0.05 | 0.03 | -0.05 | 1.84 | 1.99 | 2.03 | -0.07 | 0.13 | -0.12 | 1.393 | 0.701 | 83.14 | 10.4 |
| 11.8 | 1.42 | 1.33 | 1.29 | -0.04 | -0.02 | -0.07 | 1.87 | 1.95 | 1.87 | 0.04 | 0.13 | 0.04 | 1.355 | 0.699 | 83.64 | 10.2 |
| 11.9 | 1.48 | 1.55 | 1.17 | -0.06 | 0.02 | 0.01 | 1.90 | 1.70 | 1.90 | 0.01 | 0.04 | 0.04 | 1.363 | 0.673 | 81.21 | 9.8 |
| 12.0 | 1.50 | 1.45 | 1.35 | 0.03 | 0.05 | -0.06 | 2.03 | 1.88 | 1.91 | -0.04 | 0.17 | -0.08 | 1.387 | 0.700 | 85.15 | 10.3 |
| 12.1 | 1.23 | 1.43 | 1.12 | -0.11 | -0.04 | -0.03 | 2.12 | 1.98 | 1.95 | 0.09 | 0.03 | -0.08 | 1.348 | 0.747 | 91.58 | 11.2 |
| 12.2 | 1.29 | 1.32 | 1.25 | -0.09 | 0.00 | -0.02 | 2.00 | 2.08 | 1.96 | 0.08 | 0.06 | -0.10 | 1.356 | 0.742 | 91.81 | 11.1 |
| 12.3 | 1.25 | 1.24 | 1.22 | -0.11 | -0.08 | 0.00 | 1.98 | 1.86 | 1.93 | 0.02 | 0.05 | -0.10 | 1.328 | 0.724 | 90.30 | 10.7 |
| 12.4 | 1.15 | 1.32 | 1.27 | -0.08 | 0.03 | 0.03 | 1.89 | 1.87 | 1.92 | 0.06 | 0.05 | -0.05 | 1.325 | 0.715 | 89.82 | 10.4 |
| 12.5 | 1.21 | 1.46 | 1.16 | -0.09 | -0.03 | 0.01 | 1.81 | 1.80 | 1.87 | 0.02 | 0.12 | -0.08 | 1.324 | 0.689 | 87.32 | 9.9 |
| 12.6 | 1.30 | 1.18 | 0.93 | -0.11 | -0.04 | 0.09 | 1.83 | 1.92 | 1.85 | 0.13 | 0.11 | -0.14 | 1.289 | 0.724 | 92.46 | 10.6 |
| 12.7 | 1.29 | 1.06 | 1.14 | -0.03 | 0.01 | 0.04 | 1.78 | 1.80 | 1.79 | -0.01 | 0.08 | -0.01 | 1.284 | 0.698 | 89.79 | 10.0 |
| 12.8 | 1.26 | 1.36 | 1.01 | -0.22 | -0.05 | 0.08 | 2.05 | 1.72 | 1.97 | 0.01 | 0.21 | -0.03 | 1.318 | 0.727 | 94.27 | 10.8 |
| 12.9 | 1.23 | 1.23 | 1.03 | -0.06 | -0.04 | 0.00 | 1.71 | 1.63 | 1.64 | -0.03 | 0.05 | 0.04 | 1.264 | 0.657 | 85.95 | 9.1 |
| 13.0 | 1.24 | 1.20 | 0.90 | -0.11 | -0.05 | 0.01 | 1.84 | 1.70 | 1.68 | 0.02 | 0.18 | 0.03 | 1.262 | 0.690 | 90.93 | 9.8 |
| 13.1 | 1.29 | 1.34 | 1.07 | -0.08 | -0.09 | 0.04 | 1.88 | 1.67 | 1.61 | -0.09 | 0.05 | -0.05 | 1.293 | 0.665 | 88.32 | 9.3 |
| 13.2 | 0.94 | 1.36 | 1.09 | -0.07 | -0.07 | 0.07 | 1.67 | 1.80 | 1.60 | -0.12 | 0.12 | 0.01 | 1.257 | 0.672 | 89.88 | 9.4 |
| 13.3 | 1.16 | 1.34 | 1.02 | 0.00 | -0.10 | 0.07 | 1.75 | 1.79 | 1.77 | -0.11 | -0.04 | -0.07 | 1.285 | 0.689 | 92.89 | 9.8 |
| 13.4 | 1.19 | 1.43 | 1.03 | -0.12 | -0.10 | 0.04 | 1.66 | 1.69 | 1.55 | -0.01 | 0.03 | 0.03 | 1.275 | 0.640 | 86.93 | 8.8 |
| 13.5 | 1.26 | 1.58 | 1.16 | -0.11 | -0.09 | 0.06 | 1.71 | 1.70 | 1.45 | 0.03 | 0.04 | -0.02 | 1.310 | 0.618 | 84.59 | 8.5 |
| 13.6 | 1.27 | 1.87 | 1.29 | -0.22 | -0.11 | 0.12 | 1.66 | 1.70 | 1.46 | 0.01 | 0.05 | 0.04 | 1.353 | 0.593 | 81.81 | 8.4 |
| 13.7 | 1.26 | 1.35 | 1.37 | -0.06 | -0.03 | 0.08 | 1.77 | 1.76 | 1.42 | -0.12 | 0.08 | -0.06 | 1.312 | 0.630 | 87.41 | 8.6 |
| 14.0 | 1.30 | 1.36 | 1.49 | -0.12 | -0.09 | 0.11 | 1.72 | 2.20 | 1.78 | -0.04 | 0.03 | 0.27 | 1.366 | 0.695 | 98.60 | 10.1 |
| 14.5 | 1.35 | 1.34 | 1.46 | 0.09 | -0.25 | -0.06 | 1.86 | 2.18 | 1.99 | 0.00 | -0.01 | -0.30 | 1.384 | 0.727 | 106.84 | 10.9 |
| 15.0 | 1.28 | 0.93 | 1.07 | -0.01 | -0.10 | 0.08 | 2.15 | 2.13 | 2.00 | -0.16 | -0.17 | 0.05 | 1.315 | 0.797 | 121.10 | 12.3 |
| 15.5 | 0.68 | 0.38 | 0.75 | 0.05 | -0.05 | 0.04 | 2.16 | 1.92 | 2.31 | -0.04 | -0.07 | 0.08 | 1.187 | 0.897 | 140.93 | 15.2 |
| 16.0 | 0.52 | 0.57 | 0.50 | 0.02 | 0.07 | 0.10 | 1.91 | 2.00 | 1.93 | 0.12 | 0.00 | 0.03 | 1.129 | 0.863 | 139.90 | 14.5 |
| 16.5 | 0.32 | 0.39 | 0.37 | -0.03 | 0.11 | 0.01 | 1.86 | 1.61 | 1.60 | 0.16 | 0.02 | 0.06 | 1.021 | 0.827 | 138.37 | 14.3 |
| 17.0 | 0.46 | 0.36 | 0.38 | -0.10 | 0.08 | -0.03 | 1.52 | 1.49 | 1.55 | -0.01 | 0.05 | 0.06 | 0.993 | 0.765 | 131.83 | 12.9 |
| 17.5 | 0.38 | 0.38 | 0.36 | -0.04 | 0.10 | 0.00 | 1.46 | 1.54 | 1.58 | -0.04 | 0.04 | -0.03 | 0.986 | 0.774 | 137.36 | 13.2 |
| 18.0 | 0.36 | 0.52 | 0.34 | -0.03 | 0.02 | -0.01 | 1.27 | 1.39 | 1.42 | -0.01 | -0.02 | -0.01 | 0.956 | 0.711 | 129.77 | 11.8 |
| 18.5 | 0.48 | 0.44 | 0.26 | -0.07 | 0.06 | -0.04 | 1.44 | 1.22 | 1.30 | -0.01 | 0.00 | -0.05 | 0.942 | 0.702 | 131.59 | 11.7 |
| 19.0 | 0.40 | 0.46 | 0.32 | -0.01 | 0.01 | 0.04 | 1.29 | 1.25 | 1.26 | 0.01 | 0.00 | -0.02 | 0.928 | 0.683 | 131.62 | 11.3 |
| 19.5 | 0.35 | 0.40 | 0.31 | 0.05 | 0.02 | 0.02 | 1.29 | 1.24 | 1.35 | -0.06 | -0.02 | -0.03 | 0.921 | 0.703 | 138.93 | 12.0 |
| 20.0 | 0.25 | 0.33 | 0.23 | 0.01 | 0.01 | 0.05 | 1.27 | 1.27 | 1.18 | -0.02 | 0.03 | 0.03 | 0.878 | 0.707 | 143.40 | 12.8 |
| 20.5 | 0.13 | 0.20 | 0.16 | 0.01 | -0.04 | 0.00 | 1.20 | 1.18 | 1.05 | -0.05 | 0.01 | 0.00 | 0.811 | 0.704 | 146.23 | 14.1 |
| 21.0 | 0.19 | 0.13 | 0.12 | -0.05 | 0.01 | 0.05 | 1.01 | 1.12 | 1.00 | 0.00 | 0.01 | 0.01 | 0.775 | 0.671 | 142.91 | 13.9 |
| 21.5 | 0.21 | 0.17 | 0.26 | -0.01 | -0.07 | -0.03 | 0.97 | 1.07 | 0.85 | 0.01 | 0.03 | 0.06 | 0.776 | 0.623 | 135.66 | 12.3 |
| 22.0 | 0.20 | 0.22 | 0.26 | 0.00 | -0.05 | -0.01 | 0.87 | 0.96 | 0.98 | 0.01 | 0.03 | 0.02 | 0.772 | 0.606 | 135.16 | 12.0 |
| 22.5 | 0.21 | 0.16 | 0.27 | 0.02 | -0.03 | -0.03 | 0.86 | 0.89 | 0.84 | 0.02 | 0.02 | 0.01 | 0.743 | 0.583 | 132.93 | 12.1 |
| 23.0 | 0.17 | 0.20 | 0.16 | 0.02 | -0.04 | -0.05 | 0.91 | 0.91 | 0.92 | 0.05 | -0.04 | 0.03 | 0.746 | 0.614 | 143.08 | 12.9 |

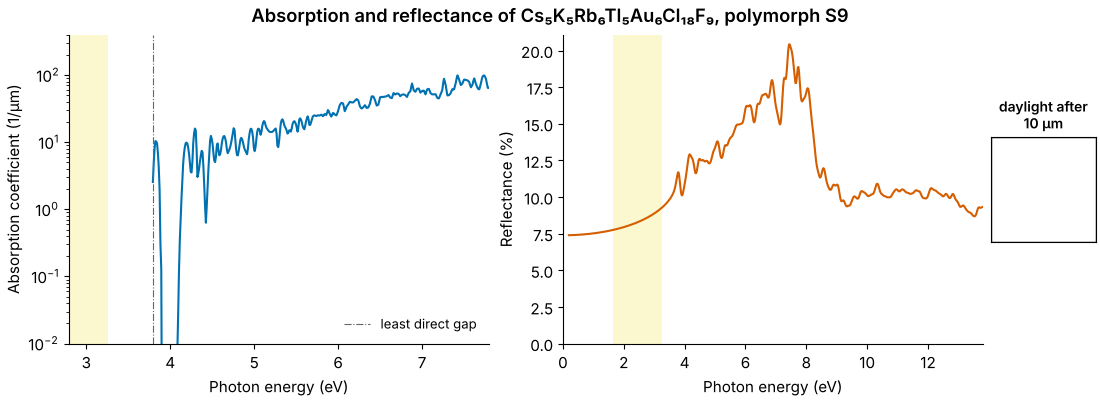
The absorption coefficient of the mean permittivity (left), and the reflectance face on as a mean over polarisations, smoothed by 0.05 eV (middle), moved up by 0.68 eV to HSE06's gap. Yellow marks the visible range. The square is the colour of daylight after 10 µm of the crystal, with no loss to reflection.

Daylight that has passed 10 µm of the crystal has the CIELAB coordinates L* 100, a* 0, b* 0, which is colourless. With no shift it has L* 100, a* 0, b* 0, which is colourless. Daylight and the eye are the CIE's standards, D65 and the observer of 1931. Excitons, which are left out, absorb below the gap, and so could colour it.

These are the most prominent peaks of the mean ε₂ between bands below 14 eV, after smoothing by 0.1 eV. The shares are those of the transitions within 0.25 eV of each, by the shells on which they start and end.

| Energy (eV) | ε₂ | Largest shares |
| --- | --- | --- |
| 7.46 | 3.72 | many pairs of shells |

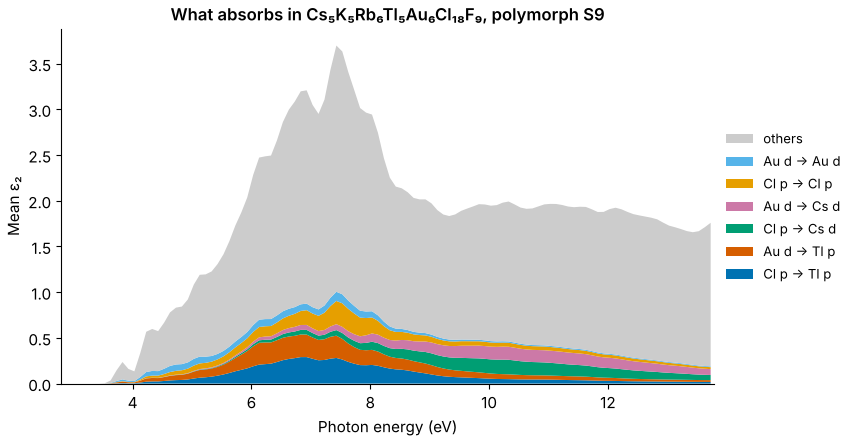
The mean ε₂, moved up by 0.68 eV to HSE06's gap, smoothed by 0.1 eV and split by the shells on which its transitions start and end. The shares are those at the coarser mesh's points, by the states' weights in the atoms' spheres.

#### Energy loss and films

A fast electron loses energy in proportion to −Im(1/ε), which peaks at a plasmon, where ε₁ passes through zero. A peak at which ε₁ stays far from zero comes from transitions between bands, and the main plasmon can lie above the range shown. Local fields, which are left out, move such peaks, and transitions above 30 eV count here only by their static part. The curve is highest near the end of its range, and isn't reliable there, since local fields can damp such a rise strongly and the calculated bands are running out.

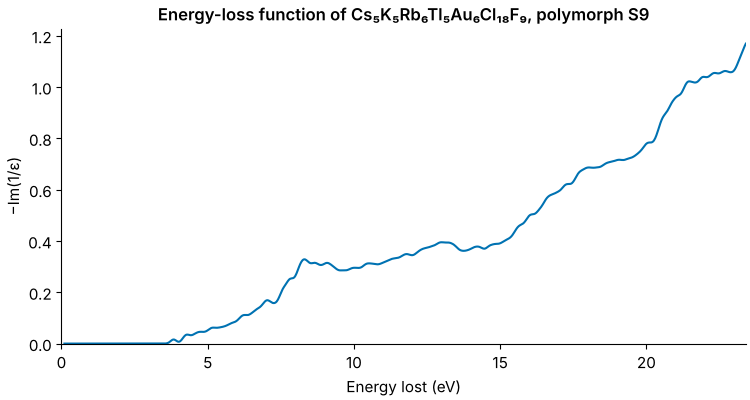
The loss function of the mean permittivity, as fast electrons would see it at small angles, moved up by 0.68 eV to HSE06's gap, smoothed by 0.1 eV.

A free-standing film of thickness d passes the share |(1 − r²) e^(iδ) / (1 − r² e^(2iδ))|² of the light, with r = (√ε − 1)/(√ε + 1) and δ = 2π √ε d/λ. The table gives it in %, for the mean permittivity.

| Wavelength (nm) | 50 nm | 200 nm | 1000 nm |
| --- | --- | --- | --- |
| 193 | 7.6 | 0.0 | 0.0 |
| 248 | 60.7 | 18.7 | 0.1 |
| 355 | 67.8 | 90.6 | 82.4 |
| 405 | 70.2 | 90.1 | 90.9 |
| 486 | 74.7 | 71.5 | 71.7 |
| 589 | 79.8 | 87.0 | 97.8 |
| 656 | 82.6 | 97.4 | 73.9 |
| 1064 | 92.0 | 78.7 | 80.7 |
| 1550 | 95.9 | 74.5 | 84.2 |
| 2500 | 98.4 | 83.0 | 76.2 |

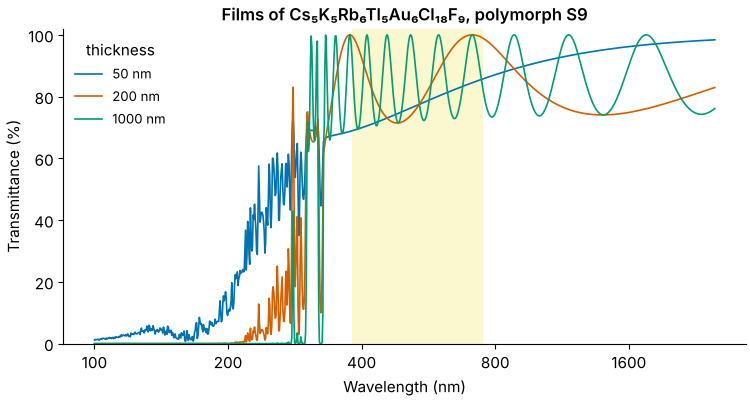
The transmittance of free-standing films of fine grains, with their interference fringes, moved up by 0.68 eV to HSE06's gap. Yellow marks the visible range.

#### Refractive index

Under the gap the principal indices are the roots of the tensor's eigenvalues, and the birefringence is the greatest less the least. The lattice's part, which lowers the index in the infrared, is left out.

| Wavelength (nm) | Least | Middle | Greatest | Mean | Birefringence |
| --- | --- | --- | --- | --- | --- |
| 355 | 1.862 | 1.927 | 1.943 | 1.911 | 0.081 |
| 405 | 1.822 | 1.863 | 1.879 | 1.855 | 0.057 |
| 486 | 1.788 | 1.819 | 1.835 | 1.814 | 0.047 |
| 589 | 1.767 | 1.794 | 1.809 | 1.790 | 0.042 |
| 656 | 1.758 | 1.785 | 1.799 | 1.781 | 0.041 |
| 1064 | 1.739 | 1.762 | 1.776 | 1.759 | 0.037 |
| 1550 | 1.732 | 1.756 | 1.769 | 1.752 | 0.037 |
| 2500 | 1.729 | 1.752 | 1.765 | 1.749 | 0.036 |
| 5000 | 1.728 | 1.750 | 1.764 | 1.747 | 0.036 |

The Abbe number is (n₅₈₉ − 1)/(n₄₈₆ − n₆₅₆) = 0.7898/0.03345 = 24. Infrared phonons and excitons, which are missing, would both lower it.

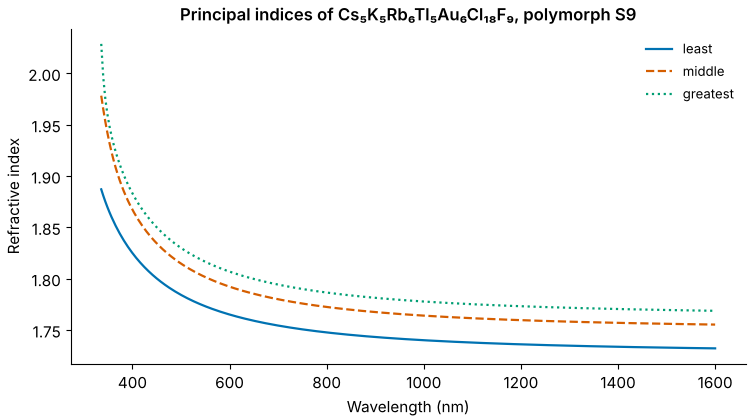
The three principal refractive indices where the crystal doesn't absorb by direct transitions, moved up by 0.68 eV to HSE06's gap. The lattice's part is left out.

Up to 2.84 eV the mean permittivity fits Sellmeier's form n² = 2.0107 + 1.0410 λ²/(λ² − 0.04427), with λ in µm, and misses by 2.1e-04 as a root mean square. From it come the group index, n − λ dn/dλ, and the dispersion of the group velocity, λ³/(2πc²) d²n/dλ². The lattice's part, which turns the dispersion negative in the infrared, is left out.

| Wavelength (nm) | Index | Group index | Dispersion (fs²/mm) |
| --- | --- | --- | --- |
| 486 | 1.814 | 1.977 | 537 |
| 589 | 1.790 | 1.887 | 359 |
| 656 | 1.781 | 1.855 | 297 |
| 1064 | 1.759 | 1.784 | 149 |
| 1550 | 1.752 | 1.764 | 96 |
| 2500 | 1.749 | 1.753 | 57 |

#### Excitons

The gap is indirect, so this is the exciton between the two band edges, and not the one that light makes directly. The band structure's run gave the edges' curvatures along x, y and z, as inverse masses in units of the free electron's: 0.063, 0.546, 0.021 for holes and 0.131, 0.105, 0.058 for electrons. Their means are 0.210 and 0.098, so the reduced mass is μ = 1/(0.210 + 0.098) = 3.247. With the electronic permittivity ε = 3.05, the hydrogen model binds an exciton by 13.606 eV × μ/ε² = 4744 meV, at a radius of 0.529 Å × ε/μ = 0.5 Å. That radius is under 8 Å, the least at which the model is trusted here, so the number only says that the exciton is tightly bound.

#### As a solar absorber

A film of thickness d with a mirror behind it absorbs the share 1 − exp(−2αd) of each energy in the standard spectrum AM1.5G (ASTM G173, 1000 W/m²), which gives its short-circuit current J. Its dark current is taken as the emission of a perfect absorber with its gap of 3.7810 eV, without spin–orbit coupling, at 300 K: J₀ = 2πq (kT)³ (x² + 2x + 2) exp(−x)/(h³c²) = 1.80e-57 mA/cm², with q the electron's charge and x the gap over kT. So a weak edge lowers the current, and isn't allowed to raise the open-circuit voltage, V = kT ln(J/J₀ + 1)/q. The efficiency is the greatest power on the diode's curve, J × V × the fill factor, over the sunlight's. All the sunlight above the gap would give 0.1 mA/cm² and 0.3%, which is Shockley and Queisser's limit. Defects, reflection and transport are left out.

| Thickness (nm) | J (mA/cm²) | Share of the light above the gap (%) | V (V) | Fill factor | Efficiency (%) |
| --- | --- | --- | --- | --- | --- |
| 50 | 0.02 | 24 | 3.281 | 0.954 | 0.1 |
| 100 | 0.04 | 36 | 3.292 | 0.954 | 0.1 |
| 200 | 0.05 | 46 | 3.298 | 0.954 | 0.1 |
| 500 | 0.05 | 53 | 3.301 | 0.954 | 0.2 |
| 1000 | 0.05 | 55 | 3.303 | 0.955 | 0.2 |
| 2000 | 0.06 | 57 | 3.303 | 0.955 | 0.2 |
| 5000 | 0.06 | 59 | 3.304 | 0.955 | 0.2 |

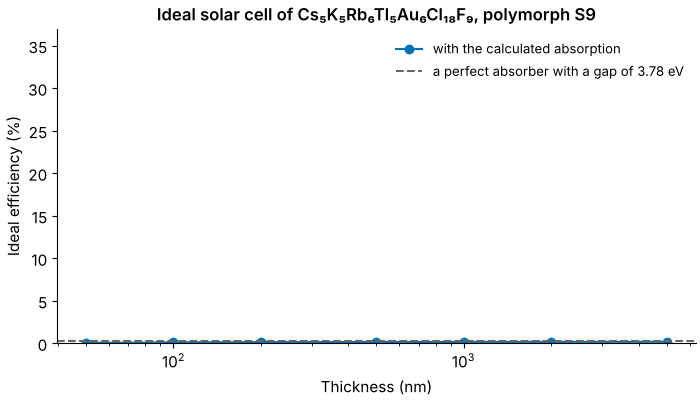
An ideal solar cell's efficiency against the film's thickness, with two passes of the light and a perfect absorber's dark current.

#### Error bars

Each value was found again from the coarser mesh's spectrum, and with the gap raised by its own error bar. Its error bar is the root of the sum of the two changes' squares. That covers the sampling of the Brillouin zone alone, and not along a₁ and a₂, where both meshes have the same count. The last column has each value with r²SCAN+rVV10's own gap, and so shows how much it hangs on the functional. Neither covers excitons, local fields or the lattice's motion.

|  | Finer mesh | Coarser mesh | Gap raised by its error bar | ± | With no shift |
| --- | --- | --- | --- | --- | --- |
| Mean electronic permittivity after the shift | 3.051 | 3.042 | 3.051 | 0.009 | 3.223 |
| Least principal permittivity | 2.983 | 2.974 | 2.983 | 0.009 | 3.145 |
| Greatest principal permittivity | 3.109 | 3.099 | 3.108 | 0.010 | 3.288 |
| Mean index at 589 nm | 1.7898 | 1.7871 | 1.7897 | 0.0028 | 1.8569 |
| Birefringence at 589 nm without local fields | 0.0421 | 0.0419 | 0.0421 | 0.0002 | 0.0519 |
| Abbe number | 23.6 | 23.6 | 23.6 | 0.0 | 16.0 |
| Energy at which absorption first reaches 1 per µm (eV) | 3.793 | 3.793 | 3.794 | 0.002 | 3.113 |
| Absorption 0.5 eV above the least direct gap (1/µm) | 15.68 | 16.86 | 16.13 | 1.27 | 13.49 |
| Absorption 1 eV above the least direct gap (1/µm) | 6.75 | 7.86 | 6.73 | 1.11 | 5.65 |
| Ideal solar efficiency of a 500 nm film (%) | 0.16 | 0.16 | 0.16 | 0.00 | 1.86 |
| Ideal solar efficiency of a 2 µm film (%) | 0.18 | 0.18 | 0.18 | 0.00 | 2.05 |
| Solar limit of a perfect absorber with the same gap (%) | 0.31 | 0.31 | 0.31 | 0.00 | 3.45 |
| Reflectance at 589 nm (%) | 8.02 | 7.98 | 8.01 | 0.04 | 9.00 |

The error bar of HSE06's gaps is the 0.0017 eV between its two meshes, and covers the mesh alone.

#### Limits

The shift rests on HSE06. Another hybrid can give another gap, which the error bars don't cover.

The exciton's radius is too small for the hydrogen model, so its binding is only a rough size.

Local fields differ between the axes, so they can change the birefringence by far more than its error bar here. A self-consistent response to a field includes them, and this spectrum doesn't.



Further known sources of error: the limited number of empty bands.

## Carrier masses of Cs5K5Rb6Tl5Au6Cl18F9 (S9)

The bands are VASP's, in r²SCAN, with a Hubbard U where the polymorph has one.

The values are those of state S9, which stands for the polymorph.

### The bands

The cell, in Å, is the one relaxed in r²SCAN+rVV10, with 54 atoms. Tensors below are in its Cartesian frame, directions in square brackets are the nearest short multiples of its vectors, within 8°, and k-points are fractions of its reciprocal vectors.

```
   11.8525    -0.0160     0.0308
    0.4539    12.5291    -0.0318
    4.4501     5.6550    10.3753
```

The density was found in r²SCAN without spin–orbit coupling, in VASP, with plane waves to 500 eV on a 3×3×3 mesh. rVV10, which serves the forces, is left out.

VASP printed these iterations, with the energy, its change and the residuals:

```
       N       E                     dE             d eps       ncg     rms          rms(c)
DAV:   1    -0.107551082629E+04   -0.10755E+04   -0.38705E+01 14985   0.522E+01    0.461E+01
DAV:   2    -0.107317205893E+04    0.23388E+01   -0.90110E+00 15000   0.193E+01    0.298E+01
DAV:   3    -0.107279968492E+04    0.37237E+00   -0.68683E+00 15585   0.168E+01    0.715E+00
DAV:   4    -0.107259075773E+04    0.20893E+00   -0.17790E+00 14730   0.103E+01    0.583E+00
DAV:   5    -0.107258248239E+04    0.82753E-02   -0.44525E-01 16065   0.216E+00    0.239E+00
DAV:   6    -0.107258024541E+04    0.22370E-02   -0.70804E-02 15555   0.201E+00    0.139E+00
DAV:   7    -0.107257160875E+04    0.86367E-02   -0.25784E-02 14820   0.530E-01    0.113E+00
DAV:   8    -0.107256659153E+04    0.50172E-02   -0.70901E-03 16065   0.431E-01    0.697E-01
DAV:   9    -0.107256311760E+04    0.34739E-02   -0.71321E-03 15300   0.566E-01    0.143E-01
DAV:  10    -0.107256291058E+04    0.20702E-03   -0.43244E-03 15945   0.207E-01    0.146E-01
DAV:  11    -0.107256280640E+04    0.10418E-03   -0.38143E-04  8445   0.111E-01    0.128E-01
DAV:  12    -0.107256279825E+04    0.81442E-05   -0.24933E-04  7755   0.720E-02    0.679E-02
DAV:  13    -0.107256277474E+04    0.23514E-04   -0.14688E-04  6570   0.826E-02    0.555E-02
DAV:  14    -0.107256278487E+04   -0.10130E-04   -0.11069E-04  6015   0.636E-02    0.499E-02
DAV:  15    -0.107256278893E+04   -0.40656E-05   -0.85619E-05  5670   0.699E-02
   1 F= -.10725628E+04 E0= -.10725628E+04  d E =-.451377E-41
```

Transport needs the bands' slopes within a few kT of each edge, which a uniform mesh smooths over where a valley is narrow. So the levels were found on a 4×4×4 mesh. No band bends sharply enough near an edge to need a finer spacing there. The mesh has 36 distinct k-points. 19 valence and 7 conduction bands come within 1.2 eV of the edges, and BoltzTraP2 fitted each by a Fourier series that reaches 81 Å in real space. The density, the levels and the fit took 11762 s on 60 CPUs (AMD EPYC).

These are the levels in eV that VASP returned at those k-points, beginning with the nearest to either edge. V1 is the highest valence level and C1 the lowest conduction level.

| k | V3 | V2 | V1 | C1 | C2 | C3 |
| --- | --- | --- | --- | --- | --- | --- |
| (0, 0.5, 0.5) | 0.1990 | 0.2393 | 0.6515 | 3.8354 | 4.1714 | 4.3568 |
| (0, 0, 0.5) | 0.2156 | 0.3156 | 0.7085 | 3.8585 | 4.2210 | 4.3627 |
| (0, 0, 0.25) | 0.2079 | 0.2933 | 0.7066 | 3.8531 | 4.1976 | 4.3054 |
| (0.25, 0, 0.5) | 0.2156 | 0.3266 | 0.7063 | 3.8591 | 4.2208 | 4.3269 |
| (0.25, 0, 0.25) | 0.2108 | 0.3084 | 0.7058 | 3.8562 | 4.1919 | 4.2804 |
| (0, 0, 0) | 0.1958 | 0.2549 | 0.7041 | 3.8469 | 4.1659 | 4.2855 |
| (0.5, 0, 0.5) | 0.2157 | 0.3384 | 0.7040 | 3.8593 | 4.2357 | 4.2936 |
| (0, 0.25, 0.25) | 0.1990 | 0.2488 | 0.6781 | 3.8406 | 4.1776 | 4.3106 |
| (0.25, 0.5, 0.5) | 0.1993 | 0.2508 | 0.6449 | 3.8430 | 4.1854 | 4.3609 |
| (0, 0.5, 0.25) | 0.2281 | 0.2686 | 0.6493 | 3.8432 | 4.1887 | 4.3598 |
| (0.25, 0, −0.25) | 0.2139 | 0.2928 | 0.7004 | 3.8561 | 4.2225 | 4.2835 |
| (0.25, 0.25, 0.25) | 0.1966 | 0.2629 | 0.6752 | 3.8439 | 4.1852 | 4.3058 |
| (0.25, 0, 0) | 0.2084 | 0.2620 | 0.6998 | 3.8516 | 4.1821 | 4.2701 |
| (0.5, 0, 0.25) | 0.2166 | 0.3087 | 0.6995 | 3.8592 | 4.2266 | 4.2484 |
| (0, 0.25, 0.5) | 0.2121 | 0.2851 | 0.6807 | 3.8466 | 4.1987 | 4.3449 |
| (0.25, 0.5, 0.25) | 0.2172 | 0.2849 | 0.6409 | 3.8486 | 4.2135 | 4.3656 |
| (0.5, 0, 0) | 0.2172 | 0.2694 | 0.6948 | 3.8583 | 4.2012 | 4.2452 |
| (0.25, 0.25, 0.5) | 0.2037 | 0.3045 | 0.6811 | 3.8496 | 4.1905 | 4.3260 |
| (0.5, 0.5, 0.5) | 0.1971 | 0.2632 | 0.6378 | 3.8496 | 4.2089 | 4.3641 |
| (0, 0.25, 0) | 0.2207 | 0.2809 | 0.6765 | 3.8499 | 4.1852 | 4.3251 |
| (0.25, −0.25, −0.25) | 0.2125 | 0.2501 | 0.6707 | 3.8499 | 4.2002 | 4.2999 |
| (0, 0.5, 0) | 0.2356 | 0.2902 | 0.6483 | 3.8521 | 4.2060 | 4.3658 |
| (0.25, 0.5, −0.25) | 0.2178 | 0.2909 | 0.6465 | 3.8522 | 4.1922 | 4.3380 |
| (0.25, −0.25, 0.5) | 0.2214 | 0.2842 | 0.6720 | 3.8524 | 4.2215 | 4.3455 |
| (0.25, 0.25, 0) | 0.2102 | 0.2907 | 0.6714 | 3.8526 | 4.2089 | 4.3122 |
| (0.5, 0.25, 0.25) | 0.2100 | 0.2657 | 0.6673 | 3.8536 | 4.2120 | 4.2923 |
| (0.5, 0.25, 0.5) | 0.2071 | 0.3073 | 0.6722 | 3.8545 | 4.2233 | 4.3207 |
| (0, 0.25, −0.25) | 0.2234 | 0.3037 | 0.6793 | 3.8554 | 4.2129 | 4.3639 |
| (0.25, 0.25, −0.25) | 0.2146 | 0.3202 | 0.6770 | 3.8579 | 4.2154 | 4.3243 |
| (0.25, −0.25, 0) | 0.2256 | 0.2974 | 0.6719 | 3.8585 | 4.1913 | 4.3002 |
| (0.5, 0.5, 0.25) | 0.2040 | 0.3072 | 0.6371 | 3.8594 | 4.2228 | 4.3281 |
| (0.25, 0.5, 0) | 0.2256 | 0.3117 | 0.6429 | 3.8596 | 4.2195 | 4.3284 |
| (0.25, −0.25, 0.25) | 0.2244 | 0.3198 | 0.6736 | 3.8612 | 4.2245 | 4.3290 |
| (0.5, 0.25, 0) | 0.2152 | 0.3086 | 0.6660 | 3.8637 | 4.2178 | 4.2709 |
| (0.5, 0.25, −0.25) | 0.2142 | 0.3376 | 0.6706 | 3.8647 | 4.2403 | 4.2817 |
| (0.5, 0.5, 0) | 0.2124 | 0.3341 | 0.6361 | 3.8695 | 4.2414 | 4.2746 |

BoltzTraP2 returned 0.7086 eV for the valence band's top and 3.8354 eV for the conduction band's bottom. Their difference is a gap of 3.127 eV, against 3.101 eV in the run that relaxed the cell, which had rVV10 and other settings. A semilocal gap is too narrow, and a hybrid functional widens it by mixing in exact exchange. In separate runs in our DFT code, the dielectric-dependent hybrid of r²SCAN made this state's gap 2.229 eV wider than r²SCAN did, so for transport the two sides were moved that much further apart. That matters only for carriers that heat excites across it, and leaves the masses as they are.

A series can swing between its points, so 40 further k-points beside the edges were calculated and kept out of the fit:

| k | V1 calculated | V1 fitted | C1 calculated | C1 fitted |
| --- | --- | --- | --- | --- |
| (−0.018, −0.004, 0.007) | 0.7041 | 0.7041 | 3.8469 | 3.8469 |
| (−0.013, −0.011, −0.039) | 0.7042 | 0.7041 | 3.8469 | 3.8470 |
| (0.048, −0.095, −0.024) | 0.6991 | 0.6991 | 3.8473 | 3.8474 |
| (0.088, −0.045, −0.102) | 0.7021 | 0.7021 | 3.8477 | 3.8478 |
| (−0.018, −0.004, 0.257) | 0.7064 | 0.7064 | 3.8535 | 3.8535 |
| (−0.013, −0.011, 0.211) | 0.7058 | 0.7058 | 3.8522 | 3.8522 |
| (0.048, −0.095, 0.226) | 0.7020 | 0.7019 | 3.8564 | 3.8562 |
| (0.088, −0.045, 0.148) | 0.7045 | 0.7044 | 3.8523 | 3.8523 |
| (−0.018, −0.004, −0.493) | 0.7085 | 0.7085 | 3.8585 | 3.8585 |
| (−0.013, −0.011, 0.461) | 0.7084 | 0.7083 | 3.8584 | 3.8584 |
| (0.048, −0.095, 0.476) | 0.7031 | 0.7030 | 3.8572 | 3.8572 |
| (0.088, −0.045, 0.398) | 0.7071 | 0.7069 | 3.8587 | 3.8585 |
| (−0.018, 0.246, 0.257) | 0.6786 | 0.6786 | 3.8409 | 3.8410 |
| (−0.013, 0.239, 0.211) | 0.6793 | 0.6794 | 3.8416 | 3.8416 |
| (0.048, 0.155, 0.226) | 0.6944 | 0.6943 | 3.8440 | 3.8440 |
| (0.088, 0.205, 0.148) | 0.6847 | 0.6848 | 3.8430 | 3.8429 |
| (−0.018, 0.496, 0.257) | 0.6496 | 0.6496 | 3.8429 | 3.8428 |
| (−0.013, 0.489, 0.211) | 0.6491 | 0.6491 | 3.8450 | 3.8449 |
| (0.048, 0.405, 0.226) | 0.6531 | 0.6533 | 3.8409 | 3.8409 |
| (0.088, 0.455, 0.148) | 0.6478 | 0.6479 | 3.8468 | 3.8469 |
| (−0.018, 0.496, −0.493) | 0.6514 | 0.6514 | 3.8354 | 3.8355 |
| (−0.013, 0.489, 0.461) | 0.6515 | 0.6515 | 3.8356 | 3.8356 |
| (0.048, 0.405, 0.476) | 0.6571 | 0.6570 | 3.8369 | 3.8369 |
| (0.088, 0.455, 0.398) | 0.6509 | 0.6511 | 3.8368 | 3.8368 |
| (0.232, −0.004, 0.257) | 0.7063 | 0.7063 | 3.8563 | 3.8563 |
| (0.237, −0.011, 0.211) | 0.7051 | 0.7051 | 3.8556 | 3.8556 |
| (0.298, −0.095, 0.226) | 0.6985 | 0.6984 | 3.8611 | 3.8608 |
| (0.338, −0.045, 0.148) | 0.6996 | 0.6994 | 3.8582 | 3.8579 |
| (0.232, −0.004, −0.493) | 0.7064 | 0.7063 | 3.8591 | 3.8590 |
| (0.237, −0.011, 0.461) | 0.7068 | 0.7067 | 3.8592 | 3.8591 |
| (0.298, −0.095, 0.476) | 0.6988 | 0.6986 | 3.8593 | 3.8593 |
| (0.338, −0.045, 0.398) | 0.7039 | 0.7037 | 3.8603 | 3.8601 |
| (0.232, 0.246, 0.257) | 0.6767 | 0.6767 | 3.8434 | 3.8433 |
| (0.237, 0.239, 0.211) | 0.6766 | 0.6767 | 3.8441 | 3.8441 |
| (0.298, 0.155, 0.226) | 0.6908 | 0.6906 | 3.8485 | 3.8486 |
| (0.338, 0.205, 0.148) | 0.6783 | 0.6781 | 3.8498 | 3.8502 |
| (0.232, 0.496, −0.493) | 0.6460 | 0.6459 | 3.8423 | 3.8423 |
| (0.237, 0.489, 0.461) | 0.6451 | 0.6451 | 3.8420 | 3.8420 |
| (0.298, 0.405, 0.476) | 0.6509 | 0.6506 | 3.8449 | 3.8449 |
| (0.338, 0.455, 0.398) | 0.6418 | 0.6419 | 3.8458 | 3.8459 |

Over all the bands, weighted by how near each level is to its edge, the root mean square miss is 0.3 meV. The series doesn't overshoot the calculated edges.

### Valleys and band edges

A valley is a minimum of a band's distance from the gap. Minima with a barrier of under 15 meV between them count as one valley, which is placed at a point of symmetry if it holds one, and its depth is that of its lowest point. These lie within 0.3 eV of their edge. Copies are those that symmetry makes, less any that are joined in that way, and more copies or bands hold more carriers at the same energy.

| Carriers | k | Depth (eV) | Copies | Bands |
| --- | --- | --- | --- | --- |
| holes | (0, 0, 0.5) | 0.000 | 1 | 1 |
| electrons | (0, 0.5, 0.5) | 0.000 | 1 | 1 |

The highest valence band is 0.07 eV wide among the calculated points, and the lowest conduction band 0.03 eV.

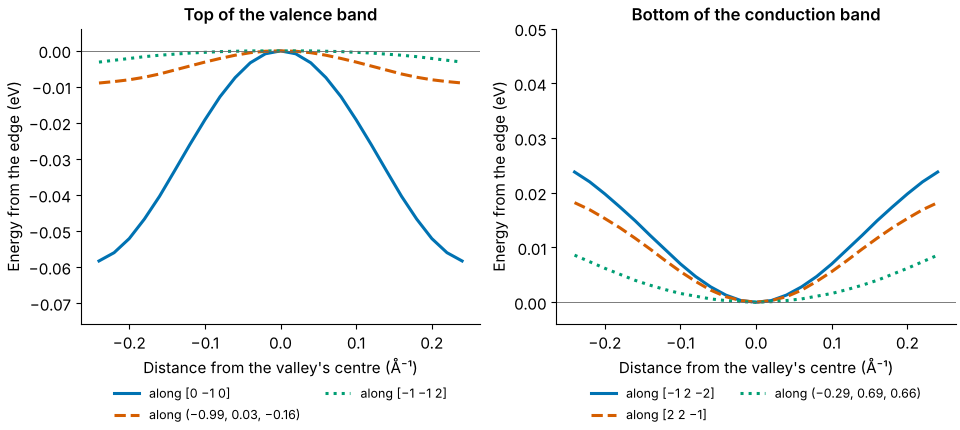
The interpolated bands of Cs5K5Rb6Tl5Au6Cl18F9 (S9) near each edge, in r²SCAN, along the three principal axes of that side's conductivity. Thick lines are the band at the edge, and thin ones any of the next three that come into view. The two panels have their own scales.

The band at the holes' edge, in eV from that edge, through k = (0, 0, 0.5):

| Distance (Å⁻¹) | Along [0 −1 0] | Along (−0.99, 0.03, −0.16) | Along [−1 −1 2] |
| --- | --- | --- | --- |
| −0.24 | −0.0583 | −0.0090 | −0.0032 |
| −0.22 | −0.0560 | −0.0086 | −0.0027 |
| −0.20 | −0.0521 | −0.0081 | −0.0022 |
| −0.18 | −0.0467 | −0.0074 | −0.0017 |
| −0.16 | −0.0404 | −0.0065 | −0.0013 |
| −0.14 | −0.0333 | −0.0054 | −0.0010 |
| −0.12 | −0.0261 | −0.0043 | −0.0007 |
| −0.10 | −0.0192 | −0.0032 | −0.0005 |
| −0.08 | −0.0128 | −0.0022 | −0.0003 |
| −0.06 | −0.0075 | −0.0013 | −0.0002 |
| −0.04 | −0.0034 | −0.0006 | −0.0001 |
| −0.02 | −0.0009 | −0.0002 | −0.0001 |
| 0.00 | −0.0001 | −0.0001 | −0.0001 |
| 0.02 | −0.0009 | −0.0002 | −0.0001 |
| 0.04 | −0.0034 | −0.0006 | −0.0001 |
| 0.06 | −0.0075 | −0.0013 | −0.0002 |
| 0.08 | −0.0128 | −0.0022 | −0.0003 |
| 0.10 | −0.0192 | −0.0032 | −0.0005 |
| 0.12 | −0.0261 | −0.0043 | −0.0007 |
| 0.14 | −0.0333 | −0.0054 | −0.0010 |
| 0.16 | −0.0404 | −0.0065 | −0.0013 |
| 0.18 | −0.0467 | −0.0074 | −0.0017 |
| 0.20 | −0.0521 | −0.0081 | −0.0022 |
| 0.22 | −0.0560 | −0.0086 | −0.0027 |
| 0.24 | −0.0583 | −0.0090 | −0.0032 |

Its rise is its mean move away from the gap at ±0.04 Å⁻¹, and a parabola has m/mₑ = 3.81 eV Å² × k² over that rise. These masses are the fitted series' at this one point, and the next section's average over all the warm carriers.

| Along | Rise (meV) | Mass (mₑ) |
| --- | --- | --- |
| [0 −1 0] | 3.30 | 1.8 |
| (−0.99, 0.03, −0.16) | 0.50 | 12 |
| [−1 −1 2] | 0.00 | flat |

The band at the electrons' edge, in eV from that edge, through k = (0, 0.5, 0.5):

| Distance (Å⁻¹) | Along [−1 2 −2] | Along [2 2 −1] | Along (−0.29, 0.69, 0.66) |
| --- | --- | --- | --- |
| −0.24 | 0.0238 | 0.0182 | 0.0086 |
| −0.22 | 0.0220 | 0.0169 | 0.0074 |
| −0.20 | 0.0198 | 0.0153 | 0.0062 |
| −0.18 | 0.0174 | 0.0136 | 0.0051 |
| −0.16 | 0.0149 | 0.0117 | 0.0040 |
| −0.14 | 0.0122 | 0.0097 | 0.0031 |
| −0.12 | 0.0096 | 0.0076 | 0.0023 |
| −0.10 | 0.0070 | 0.0056 | 0.0016 |
| −0.08 | 0.0047 | 0.0038 | 0.0011 |
| −0.06 | 0.0028 | 0.0022 | 0.0006 |
| −0.04 | 0.0013 | 0.0010 | 0.0003 |
| −0.02 | 0.0003 | 0.0003 | 0.0001 |
| 0.00 | 0.0000 | 0.0000 | 0.0000 |
| 0.02 | 0.0003 | 0.0003 | 0.0001 |
| 0.04 | 0.0013 | 0.0010 | 0.0003 |
| 0.06 | 0.0028 | 0.0022 | 0.0006 |
| 0.08 | 0.0047 | 0.0038 | 0.0011 |
| 0.10 | 0.0070 | 0.0056 | 0.0016 |
| 0.12 | 0.0096 | 0.0076 | 0.0023 |
| 0.14 | 0.0122 | 0.0097 | 0.0031 |
| 0.16 | 0.0149 | 0.0117 | 0.0040 |
| 0.18 | 0.0174 | 0.0136 | 0.0051 |
| 0.20 | 0.0198 | 0.0153 | 0.0062 |
| 0.22 | 0.0220 | 0.0169 | 0.0074 |
| 0.24 | 0.0238 | 0.0182 | 0.0086 |

Its rises and masses are found in the same way.

| Along | Rise (meV) | Mass (mₑ) |
| --- | --- | --- |
| [−1 2 −2] | 1.30 | 4.7 |
| [2 2 −1] | 1.00 | 6.1 |
| (−0.29, 0.69, 0.66) | 0.30 | 20 |

### Effective masses

The mass that counts for conduction averages over every valley and band that the carriers occupy. With one time τ between collisions, σ = ne²τ/m, so the calculated σ/τ and n give the tensor 1/m without any knowledge of τ.

For holes at 300 K, BoltzTraP2 returned these densities and conductivities, with σ/τ in 10¹⁶ S/(m s):

| Fermi level into the band (eV) | Holes per cm³ | xx | xy | xz | yy | yz | zz |
| --- | --- | --- | --- | --- | --- | --- | --- |
| −0.270 | 1.34×10¹⁶ | 0.0003 | 0.0004 | 0.0000 | 0.0113 | 0.0000 | 0.0001 |
| −0.250 | 2.91×10¹⁶ | 0.0007 | 0.0008 | 0.0001 | 0.0244 | −0.0001 | 0.0003 |
| −0.230 | 6.30×10¹⁶ | 0.0015 | 0.0018 | 0.0001 | 0.0530 | −0.0001 | 0.0006 |
| −0.210 | 1.37×10¹⁷ | 0.0033 | 0.0040 | 0.0003 | 0.1148 | −0.0003 | 0.0013 |
| −0.190 | 2.96×10¹⁷ | 0.0072 | 0.0086 | 0.0006 | 0.2487 | −0.0006 | 0.0029 |
| −0.170 | 6.41×10¹⁷ | 0.0156 | 0.0187 | 0.0014 | 0.5388 | −0.0012 | 0.0063 |
| −0.150 | 1.39×10¹⁸ | 0.0338 | 0.0404 | 0.0030 | 1.1664 | −0.0027 | 0.0135 |
| −0.130 | 3.01×10¹⁸ | 0.0730 | 0.0873 | 0.0065 | 2.5211 | −0.0058 | 0.0293 |
| −0.110 | 6.49×10¹⁸ | 0.1571 | 0.1883 | 0.0139 | 5.4311 | −0.0126 | 0.0629 |
| −0.090 | 1.39×10¹⁹ | 0.3356 | 0.4035 | 0.0295 | 11.6173 | −0.0269 | 0.1337 |
| −0.070 | 2.96×10¹⁹ | 0.7048 | 0.8535 | 0.0611 | 24.4795 | −0.0568 | 0.2785 |
| −0.050 | 6.18×10¹⁹ | 1.4312 | 1.7569 | 0.1204 | 50.0167 | −0.1167 | 0.5556 |

Between those rows, the 1.0×10¹⁷ holes per cm³ of a net doping of 10¹⁷ have this σ/τ, in the same unit:

```
    0.002434     0.002909     0.000217
    0.002909     0.084020    -0.000194
    0.000217    -0.000194     0.000977
```

Dividing by ne²/mₑ = 0.2818, also in that unit, gives 1/m in 1/mₑ:

```
    0.00864     0.01032     0.00077
    0.01032     0.29816    -0.00069
    0.00077    -0.00069     0.00347
```

Its principal masses are 3.3 along [0 1 0], over 30 along (0.99, −0.03, 0.16) and over 30 along [−1 −1 2]. The conductivity mass of grains side by side is their harmonic mean, 9.67 mₑ. The Fermi level lies 0.218 eV from the edge, inside the gap, where one parabolic band of free electrons would hold 5.45×10¹⁵ per cm³. The density-of-states mass is therefore (1.00×10¹⁷/5.45×10¹⁵)^(2/3) = 6.96 mₑ.

With four different tenths of the k-points left out of the fit, though never the two at the edges, the conductivity mass is 9.691, 9.749, 9.675 and 9.718. Its largest change, 0.080 mₑ, is taken as the error from the sampling.

For electrons at 300 K, BoltzTraP2 returned these densities and conductivities, with σ/τ in 10¹⁶ S/(m s):

| Fermi level into the band (eV) | Electrons per cm³ | xx | xy | xz | yy | yz | zz |
| --- | --- | --- | --- | --- | --- | --- | --- |
| −0.280 | 1.32×10¹⁶ | 0.0006 | 0.0000 | 0.0002 | 0.0004 | −0.0002 | 0.0005 |
| −0.260 | 2.86×10¹⁶ | 0.0013 | 0.0000 | 0.0004 | 0.0008 | −0.0005 | 0.0011 |
| −0.240 | 6.21×10¹⁶ | 0.0028 | −0.0001 | 0.0009 | 0.0018 | −0.0011 | 0.0024 |
| −0.220 | 1.34×10¹⁷ | 0.0060 | −0.0002 | 0.0020 | 0.0040 | −0.0023 | 0.0051 |
| −0.200 | 2.92×10¹⁷ | 0.0131 | −0.0004 | 0.0043 | 0.0086 | −0.0050 | 0.0111 |
| −0.180 | 6.32×10¹⁷ | 0.0284 | −0.0008 | 0.0094 | 0.0187 | −0.0109 | 0.0240 |
| −0.160 | 1.37×10¹⁸ | 0.0615 | −0.0017 | 0.0203 | 0.0404 | −0.0236 | 0.0519 |
| −0.140 | 2.96×10¹⁸ | 0.1329 | −0.0037 | 0.0439 | 0.0874 | −0.0511 | 0.1121 |
| −0.120 | 6.40×10¹⁸ | 0.2863 | −0.0081 | 0.0946 | 0.1882 | −0.1101 | 0.2416 |
| −0.100 | 1.38×10¹⁹ | 0.6129 | −0.0173 | 0.2024 | 0.4027 | −0.2356 | 0.5174 |
| −0.080 | 2.95×10¹⁹ | 1.2935 | −0.0368 | 0.4268 | 0.8487 | −0.4971 | 1.0922 |
| −0.060 | 6.22×10¹⁹ | 2.6493 | −0.0762 | 0.8727 | 1.7340 | −1.0175 | 2.2389 |

Between those rows, the 1.0×10¹⁷ electrons per cm³ of a net doping of 10¹⁷ have this σ/τ, in the same unit:

```
    0.004496    -0.000127     0.001486
   -0.000127     0.002957    -0.001729
    0.001486    -0.001729     0.003793
```

Dividing by ne²/mₑ = 0.2818, also in that unit, gives 1/m in 1/mₑ:

```
    0.01595    -0.00045     0.00527
   -0.00045     0.01049    -0.00613
    0.00527    -0.00613     0.01346
```

Its principal masses are over 30 along [1 −2 2], over 30 along [2 2 −1] and over 30 along (−0.29, 0.69, 0.66). The conductivity mass of grains side by side is their harmonic mean, 75.2 mₑ, which says only that the band is flat and its carriers are localised. The Fermi level lies 0.228 eV from the edge, inside the gap, where one parabolic band of free electrons would hold 3.76×10¹⁵ per cm³. The density-of-states mass is therefore (1.00×10¹⁷/3.76×10¹⁵)^(2/3) = 8.91 mₑ.

With four different tenths of the k-points left out of the fit, though never the two at the edges, the conductivity mass is 78.10, 76.15, 75.61 and 75.93. Its largest change, 2.9 mₑ, is taken as the error from the sampling. BoltzTraP2's four fits and sums, for both carriers, took 5 s on 4 CPUs (AMD EPYC).

Hotter carriers reach further from the edge, where a band is no longer a parabola and other valleys begin:

| Carriers | T (K) | Lightest | Middle | Heaviest | Conductivity mass | Density-of-states mass |
| --- | --- | --- | --- | --- | --- | --- |
| holes | 300 | 3.35 | over 30 | over 30 | 9.67 | 6.96 |
| holes | 600 | 5.98 | over 30 | over 30 | 17.3 | 4.68 |
| holes | 900 | 8.80 | over 30 | over 30 | 25.2 | 3.54 |
| electrons | 300 | over 30 | over 30 | over 30 | over 30 | 8.91 |
| electrons | 600 | over 30 | over 30 | over 30 | over 30 | 5.53 |
| electrons | 900 | over 30 | over 30 | over 30 | over 30 | 4.01 |

### The undoped crystal

A band holds carriers as N = 2(m kT/2πħ²)^(3/2) levels at its edge would, with m the density-of-states mass above. Heat then excites nᵢ = √(N_c N_v) exp(−E_g/2kT) of each kind. The gap is 3.127 + 2.229 = 5.356 eV, with the correction from the dielectric-dependent hybrid of r²SCAN, and is kept at its value for atoms at rest. Hybrids differ in how much exact exchange they mix in, and so in the gap. In the calculation of this polymorph's optics, HSE06 widens it by 3.781 − 3.102 = 0.679 eV. That would multiply nᵢ at 300 K by exp((2.229 − 0.679) eV/2kT), which is about 1.0×10¹³, and shows how uncertain nᵢ is.

| T (K) | N_c (per cm³) | N_v (per cm³) | E_g/2kT | nᵢ (per cm³) | Fermi level above the valence top (eV) |
| --- | --- | --- | --- | --- | --- |
| 300 | 6.68×10²⁰ | 4.61×10²⁰ | 103.59 | 5.71×10⁻²⁵ | 2.673 |
| 600 | 9.24×10²⁰ | 7.18×10²⁰ | 51.79 | 0.0261 | 2.671 |
| 900 | 1.05×10²¹ | 8.68×10²⁰ | 34.53 | 9.63×10⁵ | 2.671 |

### Limits

A mass's error bar is its largest change when a tenth of the k-points is left out of the fit. That covers the sampling alone, and not the functional or the model. Spin–orbit coupling is left out of S9, though heavy elements make up much of a band edge in the run that relaxed the cell, so that side's mass is uncertain. No Boltzmann mobility is given for holes. The holes' conductivity mass is over 3 electron masses, so they would go only about an atomic spacing between collisions, and band transport doesn't describe them. No Boltzmann mobility is given for electrons. The electrons' conductivity mass is over 3 electron masses, so they would go only about an atomic spacing between collisions, and band transport doesn't describe them. Whether the crystal can be doped is a question for its defects.
